# Simulated properties of Fr5Hg, polymorph S142

Fr5Hg is treated as an alloy, with no charges. A structure search gave the polymorphs and their orderings their names. “The learned potential” is the interatomic potential of that search. PET-MAD and PET-OMat are open learned potentials, and are named wherever they're used. Our DFT code, like VASP, is a plane-wave DFT code. These logs supplement a report on the compound, whose other calculations supply the inputs that aren't derived here.

S142, an ordered state, as relaxed in r²SCAN+rVV10 with no U, in fractional coordinates:
P1; a 5.253, b 9.576, c 44.801, α 90.0, β 88.0, γ 89.2
Fr 0.051 0.925 0.995
Fr 0.506 0.418 0.997
Fr 0.583 0.734 0.099
Fr 0.023 0.236 0.097
Fr 0.486 0.418 0.198
Fr 0.030 0.926 0.198
Fr 0.386 0.125 0.302
Fr 0.878 0.632 0.297
Fr 0.226 0.832 0.400
Fr 0.727 0.331 0.398
Fr 0.219 0.522 0.496
Fr 0.741 0.025 0.500
Fr 0.907 0.294 0.597
Fr 0.366 0.791 0.595
Fr 0.833 0.985 0.692
Fr 0.343 0.486 0.692
Fr 0.313 0.487 0.797
Fr 0.804 0.985 0.798
Fr 0.179 0.187 0.894
Fr 0.697 0.686 0.895
Hg 0.319 0.821 0.744
Hg 0.824 0.320 0.745
Hg 0.824 0.651 0.744
Hg 0.321 0.150 0.745
Fr has 0 to 8 neighbours at 3.83–5.19 Å; Hg has 7 or 8 neighbours at 3.06–3.99 Å (uncounted ones from 3.12).

A calculation below may use another cell or other axes, or relax the structure again.

## Charges and bonding of Fr5Hg in polymorph S142

It is one ordered structure, in space group P1.

Bader's analysis divides space at the surfaces across which the electron density has no gradient, so that each nucleus has a basin. The basins were found in the density of all electrons, rebuilt from the projector-augmented waves, with the weights of Yu and Trinkle in critic2. The smooth valence density was then added up in them, since a grid can't resolve the cusps at the nuclei.

The cell has 24 atoms, and these vectors in Å, which fix the axes x, y and z and all fractional coordinates: a₁ = (5.2519, -0.0312, 0.0899); a₂ = (0.1921, 9.5742, -0.0093); a₃ = (0.8183, 0.0660, 44.7933). The density is that of r²SCAN+rVV10 in VASP at 600 eV, on a 6×4×1 mesh of k-points, and is tabulated on a grid of 80×144×648 points.

```
       N       E                     dE             d eps       ncg     rms          rms(c)
DAV:   1    -0.143572870318E+04   -0.14357E+04   -0.90191E+00  5072   0.950E+00    0.209E+01
DAV:   2    -0.143485939485E+04    0.86931E+00   -0.49143E+00  6456   0.423E+00    0.640E+00
DAV:   3    -0.143489359209E+04   -0.34197E-01   -0.26650E-01  6104   0.131E+00    0.407E+00
DAV:   4    -0.143489197542E+04    0.16167E-02   -0.79182E-02  7080   0.693E-01    0.200E+00
DAV:   5    -0.143489682192E+04   -0.48465E-02   -0.21622E-02  6392   0.337E-01    0.578E-01
DAV:   6    -0.143489865818E+04   -0.18363E-02   -0.45816E-03  6656   0.183E-01    0.242E-01
DAV:   7    -0.143489922441E+04   -0.56623E-03   -0.82665E-04  5808   0.808E-02    0.891E-02
DAV:   8    -0.143489952616E+04   -0.30175E-03   -0.41193E-04  4808   0.578E-02    0.329E-02
DAV:   9    -0.143489962677E+04   -0.10061E-03   -0.15905E-04  4680   0.327E-02    0.159E-02
DAV:  10    -0.143489966344E+04   -0.36675E-04   -0.35272E-05  3392   0.200E-02    0.117E-02
DAV:  11    -0.143489969529E+04   -0.31851E-04   -0.64985E-05  3920   0.259E-02    0.630E-03
DAV:  12    -0.143489969939E+04   -0.40942E-05   -0.10564E-05  3352   0.123E-02
   1 F= -.14348997E+04 E0= -.14348373E+04  d E =-.124726E+00
```

This is critic2's table, with the atoms in order of atomic number. Volumes are in bohr³, each of 0.14818 Å³. The last column has the valence electrons in each basin, and the columns cp, ncp and mult, which label the sites, aren't used. Nor are Pop and Lap, the sums of the whole density and its Laplacian, which the cusps spoil.

```
* Integrated atomic properties
# Integrable properties 1 to 4
# Id   cp   ncp   Name  Z   mult     Volume            Pop             Lap          electrons
  1    1    1      Hg   80  --   2.81231700E+02  7.41613939E+01 -2.32846460E-01  2.04639000E+01
  2    2    2      Hg   80  --   2.82703384E+02  7.86921891E+01  1.72279652E-01  2.04635670E+01
  3    3    3      Hg   80  --   2.81565159E+02  7.93533767E+01 -2.50507306E-01  2.04637851E+01
  4    4    4      Hg   80  --   2.82384063E+02  7.38334461E+01 -2.09615873E-01  2.04628834E+01
  5    5    5      Fr   87  --   7.81912941E+02  9.62961242E+01  1.88232876E-01  9.01494533E+00
  6    6    6      Fr   87  --   7.76499535E+02  8.19084699E+01 -3.71671983E-01  9.00777939E+00
  7    7    7      Fr   87  --   7.67555390E+02  8.31641403E+01 -6.71631057E-03  8.99719405E+00
  8    8    8      Fr   87  --   7.69616371E+02  1.07085689E+02 -2.60753711E-03  9.01612222E+00
  9    9    9      Fr   87  --   7.62786487E+02  9.59014210E+01  8.53765751E-01  8.99454985E+00
  10   10   10     Fr   87  --   7.62228677E+02  8.13947767E+01  2.66010806E-01  8.99495028E+00
  11   11   11     Fr   87  --   7.60441342E+02  8.34961287E+01 -6.57870771E-01  8.99325623E+00
  12   12   12     Fr   87  --   7.59399804E+02  8.29501163E+01 -2.23794459E-01  8.98028678E+00
  13   13   13     Fr   87  --   7.53228889E+02  8.34847815E+01 -3.24219778E-01  8.99751457E+00
  14   14   14     Fr   87  --   7.56494598E+02  8.50139840E+01  1.79701660E-01  9.01053296E+00
  15   15   15     Fr   87  --   7.55924160E+02  8.36607251E+01  4.45689728E-01  9.01703663E+00
  16   16   16     Fr   87  --   7.55001967E+02  8.17631446E+01  3.33989429E-01  9.01705306E+00
  17   17   17     Fr   87  --   7.58046972E+02  8.06187661E+01 -5.68809584E-02  9.00603486E+00
  18   18   18     Fr   87  --   7.54545299E+02  9.00083162E+01  2.27087086E-01  8.99962607E+00
  19   19   19     Fr   87  --   4.59102137E+02  7.97605745E+01  6.77684497E-01  8.52084950E+00
  20   20   20     Fr   87  --   4.58992397E+02  8.13231113E+01 -9.43379652E-01  8.52406876E+00
  21   21   21     Fr   87  --   4.62608248E+02  8.67635749E+01  8.28794015E-01  8.52001823E+00
  22   22   22     Fr   87  --   4.64610095E+02  8.93314783E+01 -4.69924354E-01  8.52352355E+00
  23   23   23     Fr   87  --   7.77068762E+02  8.36773880E+01  1.45590629E-01  9.01196403E+00
  24   24   24     Fr   87  --   7.72567863E+02  8.85102280E+01 -5.68790684E-01  8.99855905E+00
------------------------------------------------------------------------------------------------
  Sum                            1.51965162E+04  2.03215334E+03 -1.59233737E-11  2.60000001E+02
```

critic2 took 34.8 s, reading the grids included, with 16 threads (AMD EPYC).

The basins hold 260.000 of the cell's 260 valence electrons, and fill 2251.89 of its 2251.89 Å³. An atom's charge is the valence count that the calculation gives it, less the electrons N in its basin. Its radius is that of a sphere of the basin's volume.

| Site | Atoms | Fractional position | Valence | N | Charge (e) | Volume (Å³) | Radius (Å) |
| --- | --- | --- | --- | --- | --- | --- | --- |
| Fr1 | 1 | 0.051 0.925 0.995 | 9 | 9.015 | -0.015 | 115.87 | 3.02 |
| Fr2 | 1 | 0.506 0.418 0.997 | 9 | 9.008 | -0.008 | 115.07 | 3.02 |
| Fr3 | 1 | 0.583 0.734 0.099 | 9 | 8.997 | +0.003 | 113.74 | 3.01 |
| Fr4 | 1 | 0.023 0.236 0.097 | 9 | 9.016 | -0.016 | 114.05 | 3.01 |
| Fr5 | 1 | 0.486 0.418 0.198 | 9 | 8.995 | +0.005 | 113.03 | 3.00 |
| Fr6 | 1 | 0.030 0.926 0.198 | 9 | 8.995 | +0.005 | 112.95 | 3.00 |
| Fr7 | 1 | 0.386 0.125 0.302 | 9 | 8.993 | +0.007 | 112.69 | 3.00 |
| Fr8 | 1 | 0.878 0.632 0.297 | 9 | 8.980 | +0.020 | 112.53 | 2.99 |
| Fr9 | 1 | 0.226 0.832 0.400 | 9 | 8.998 | +0.002 | 111.62 | 2.99 |
| Fr10 | 1 | 0.727 0.331 0.398 | 9 | 9.011 | -0.011 | 112.10 | 2.99 |
| Fr11 | 1 | 0.219 0.522 0.496 | 9 | 9.017 | -0.017 | 112.02 | 2.99 |
| Fr12 | 1 | 0.741 0.025 0.500 | 9 | 9.017 | -0.017 | 111.88 | 2.99 |
| Fr13 | 1 | 0.907 0.294 0.597 | 9 | 9.006 | -0.006 | 112.33 | 2.99 |
| Fr14 | 1 | 0.366 0.791 0.595 | 9 | 9.000 | 0.000 | 111.81 | 2.99 |
| Fr15 | 1 | 0.833 0.985 0.692 | 9 | 8.521 | +0.479 | 68.03 | 2.53 |
| Fr16 | 1 | 0.343 0.486 0.692 | 9 | 8.524 | +0.476 | 68.02 | 2.53 |
| Fr17 | 1 | 0.313 0.487 0.797 | 9 | 8.520 | +0.480 | 68.55 | 2.54 |
| Fr18 | 1 | 0.804 0.985 0.798 | 9 | 8.524 | +0.476 | 68.85 | 2.54 |
| Fr19 | 1 | 0.179 0.187 0.894 | 9 | 9.012 | -0.012 | 115.15 | 3.02 |
| Fr20 | 1 | 0.697 0.686 0.895 | 9 | 8.999 | +0.001 | 114.48 | 3.01 |
| Hg1 | 1 | 0.319 0.821 0.744 | 20 | 20.464 | -0.464 | 41.67 | 2.15 |
| Hg2 | 1 | 0.824 0.320 0.745 | 20 | 20.464 | -0.464 | 41.89 | 2.15 |
| Hg3 | 1 | 0.824 0.651 0.744 | 20 | 20.464 | -0.464 | 41.72 | 2.15 |
| Hg4 | 1 | 0.321 0.150 0.745 | 20 | 20.463 | -0.463 | 41.84 | 2.15 |

For an error bar the charges were found again in r²SCAN with lighter settings: 500 eV, a 5×3×1 mesh, a grid of 64×120×540 points and no rVV10.

```
* Integrated atomic properties
# Integrable properties 1 to 4
# Id   cp   ncp   Name  Z   mult     Volume            Pop             Lap          electrons
  1    1    1      Hg   80  --   2.81321834E+02  7.33666921E+01 -8.80560127E-01  2.04661950E+01
  2    2    2      Hg   80  --   2.82753967E+02  7.67823582E+01 -2.09473529E+00  2.04656587E+01
  3    3    3      Hg   80  --   2.81630032E+02  8.81149138E+01  1.60926072E+00  2.04660482E+01
  4    4    4      Hg   80  --   2.82429449E+02  7.81755807E+01  7.77461654E-01  2.04649462E+01
  5    5    5      Fr   87  --   7.79307459E+02  8.35788392E+01  3.22912836E-01  9.00827950E+00
  6    6    6      Fr   87  --   7.79448142E+02  7.97730047E+01 -1.33952742E-01  9.01259917E+00
  7    7    7      Fr   87  --   7.66216136E+02  8.27289520E+01 -3.18001002E-01  8.99477814E+00
  8    8    8      Fr   87  --   7.64403096E+02  8.01226237E+01 -1.75381211E-01  9.00580458E+00
  9    9    9      Fr   87  --   7.62905844E+02  9.57258701E+01  5.13391362E-01  8.99503124E+00
  10   10   10     Fr   87  --   7.61908071E+02  9.24250058E+01 -2.53599926E-01  8.99440050E+00
  11   11   11     Fr   87  --   7.58826469E+02  9.02897458E+01  2.31004558E-01  8.99041887E+00
  12   12   12     Fr   87  --   7.62660189E+02  8.01183447E+01 -2.15607148E-01  8.98700376E+00
  13   13   13     Fr   87  --   7.50275701E+02  8.04256373E+01  4.46982569E-01  8.99156517E+00
  14   14   14     Fr   87  --   7.53316633E+02  7.98688727E+01 -1.07352601E-01  9.00420457E+00
  15   15   15     Fr   87  --   7.53666127E+02  8.02358983E+01  5.10968173E-02  9.01093886E+00
  16   16   16     Fr   87  --   7.54246030E+02  8.25498690E+01 -2.82977066E-01  9.01401620E+00
  17   17   17     Fr   87  --   7.62428652E+02  8.08273670E+01 -2.83177489E-01  9.01789897E+00
  18   18   18     Fr   87  --   7.62323846E+02  7.96637006E+01  3.36802154E-02  9.01842883E+00
  19   19   19     Fr   87  --   4.56883124E+02  8.25514455E+01  6.52368793E-02  8.51248265E+00
  20   20   20     Fr   87  --   4.56580845E+02  7.98473641E+01  2.32276177E-01  8.51515546E+00
  21   21   21     Fr   87  --   4.60098970E+02  8.04699013E+01  8.93911596E-02  8.51116698E+00
  22   22   22     Fr   87  --   4.62183439E+02  7.97602233E+01 -5.36354051E-02  8.51473410E+00
  23   23   23     Fr   87  --   7.80093054E+02  7.99128731E+01  1.61339554E-01  9.02090409E+00
  24   24   24     Fr   87  --   7.80609130E+02  8.07415080E+01  2.64945498E-01  9.01734431E+00
------------------------------------------------------------------------------------------------
  Sum                            1.51965162E+04  1.96805659E+03 -4.48549531E-11  2.60000004E+02
```

critic2 took 14.8 s, reading the grids included, with 16 threads (AMD EPYC).

The error bar is the size of the change in each element's mean. It covers the settings, but neither the functional nor the choice of how to divide space.

| Element | First run (e) | Lighter settings (e) | ± |
| --- | --- | --- | --- |
| Fr | +0.093 | +0.093 | 0.000 |
| Hg | -0.464 | -0.466 | 0.002 |

Hirshfeld's rule divides space otherwise. It shares the density at each point among the atoms in proportion to their free, neutral densities, and usually gives smaller charges. Here it was applied to the smooth valence density of the first run.

```
* Integrated atomic properties
# Integrable properties 1 to 4
# Id   cp   ncp   Name  Z   mult     Volume            Pop             Lap          electrons
  1    1    1      Hg   80  --   2.22339886E+02  7.37760136E+01 -8.08036436E-01  2.00800500E+01
  2    2    2      Hg   80  --   2.23189455E+02  7.83068611E+01 -8.07676900E-01  2.00797701E+01
  3    3    3      Hg   80  --   2.22636030E+02  7.89678614E+01 -8.10858790E-01  2.00797993E+01
  4    4    4      Hg   80  --   2.22948607E+02  7.34489033E+01 -8.04278848E-01  2.00798727E+01
  5    5    5      Fr   87  --   7.74020844E+02  9.62827732E+01 -8.96548518E-04  9.00159098E+00
  6    6    6      Fr   87  --   7.72929363E+02  8.19027042E+01 -4.91299814E-04  9.00201593E+00
  7    7    7      Fr   87  --   7.69222537E+02  8.31669866E+01  1.81336555E-04  9.00004031E+00
  8    8    8      Fr   87  --   7.62133229E+02  1.07072013E+02 -6.79012897E-04  9.00244826E+00
  9    9    9      Fr   87  --   7.65255300E+02  9.59060467E+01  1.27353903E-04  8.99917550E+00
  10   10   10     Fr   87  --   7.64798633E+02  8.13994934E+01  2.22144267E-04  8.99966866E+00
  11   11   11     Fr   87  --   7.63359961E+02  8.35012806E+01  4.70604150E-04  8.99840894E+00
  12   12   12     Fr   87  --   7.68867049E+02  8.29669330E+01  7.94347541E-04  8.99710092E+00
  13   13   13     Fr   87  --   7.54788031E+02  8.34881205E+01 -8.76966789E-05  9.00085282E+00
  14   14   14     Fr   87  --   7.51302557E+02  8.50046218E+01 -4.59849105E-04  9.00116975E+00
  15   15   15     Fr   87  --   7.48400518E+02  8.36469747E+01 -9.99424259E-04  9.00328387E+00
  16   16   16     Fr   87  --   7.47785272E+02  8.17500754E+01 -1.07463794E-03  9.00398428E+00
  17   17   17     Fr   87  --   7.36320017E+02  8.05861538E+01  9.47858371E-03  8.97341398E+00
  18   18   18     Fr   87  --   7.36768071E+02  8.99828645E+01  8.71935324E-03  8.97416802E+00
  19   19   19     Fr   87  --   5.42873791E+02  8.01854251E+01  8.06210656E-01  8.94418371E+00
  20   20   20     Fr   87  --   5.41522625E+02  8.17439351E+01  7.98936227E-01  8.94336896E+00
  21   21   21     Fr   87  --   5.47849064E+02  8.71888775E+01  8.02825484E-01  8.94380157E+00
  22   22   22     Fr   87  --   5.48981831E+02  8.97516469E+01  7.91453873E-01  8.94216387E+00
  23   23   23     Fr   87  --   7.52622705E+02  8.36404721E+01  8.00782435E-03  8.97503789E+00
  24   24   24     Fr   87  --   7.55600860E+02  8.84863071E+01  8.11165699E-03  8.97463059E+00
------------------------------------------------------------------------------------------------
  Sum                            1.51965162E+04  2.03215334E+03  1.68908304E-09  2.60000001E+02
```

critic2 took 52.3 s, reading the grids included, with 16 threads (AMD EPYC).

| Element | Valence | Mean N | Hirshfeld charge (e) | Bader charge (e) |
| --- | --- | --- | --- | --- |
| Fr | 9 | 8.984 | +0.016 | +0.093 |
| Hg | 20 | 20.080 | -0.080 | -0.464 |

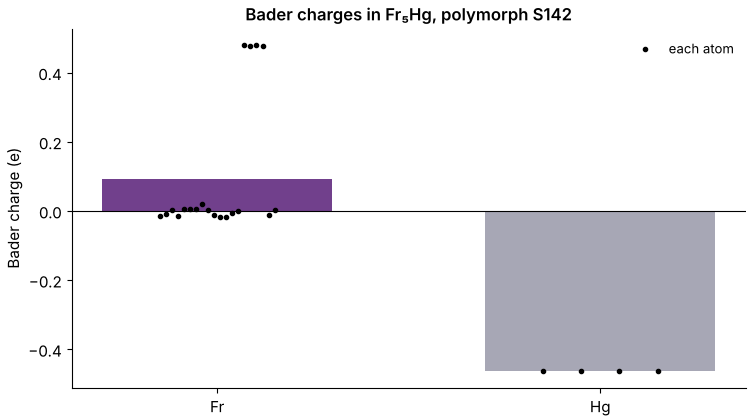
The Bader charge of each atom (dots) and each element's mean (bars).

Neighbours are pairs with no third atom in the sphere that they span, and within 1.2 times either atom's nearest distance, with each distance scaled by the two covalent radii. A contact with under a fifth of the density of the densest one between the same elements is left out, as is one whose line dips twice. Along each pair's straight line the density of all electrons was interpolated, and its least value found. That lies close to the bond critical point of an unbent bond. It is low where closed shells touch, and higher where electrons are shared. Its place divides the distance into two radii.

| Pair | Distance (Å) | In the cell | Least density (e/Å³) | First radius (Å) | Second radius (Å) |
| --- | --- | --- | --- | --- | --- |
| Hg2–Hg4 | 3.056 | 1 | 0.209 | 1.53 | 1.53 |
| Hg1–Hg3 | 3.088 | 1 | 0.200 | 1.54 | 1.54 |
| Hg1–Hg3 | 3.092 | 1 | 0.197 | 1.55 | 1.55 |
| Fr15–Hg4 | 3.830 | 1 | 0.063 | 1.92 | 1.92 |
| Fr17–Hg2 | 3.835 | 1 | 0.063 | 1.92 | 1.92 |
| Fr15–Hg1 | 3.846 | 1 | 0.062 | 1.92 | 1.92 |
| Fr16–Hg2 | 3.849 | 1 | 0.062 | 1.92 | 1.92 |
| Fr16–Hg3 | 3.857 | 1 | 0.061 | 1.93 | 1.93 |
| Fr18–Hg4 | 3.857 | 1 | 0.061 | 1.93 | 1.93 |
| Fr15–Hg1 | 3.858 | 1 | 0.061 | 1.93 | 1.93 |
| Fr17–Hg3 | 3.861 | 1 | 0.061 | 1.93 | 1.93 |
| Fr17–Hg3 | 3.862 | 1 | 0.060 | 1.93 | 1.93 |
| Fr18–Hg1 | 3.862 | 1 | 0.060 | 1.93 | 1.93 |
| Fr16–Hg3 | 3.869 | 1 | 0.060 | 1.93 | 1.93 |
| Fr16–Hg2 | 3.894 | 1 | 0.058 | 1.95 | 1.95 |
| Fr17–Hg2 | 3.894 | 1 | 0.058 | 1.95 | 1.95 |
| Fr18–Hg1 | 3.894 | 1 | 0.058 | 1.95 | 1.95 |
| Fr15–Hg4 | 3.895 | 1 | 0.058 | 1.95 | 1.95 |
| Fr18–Hg4 | 3.901 | 1 | 0.057 | 1.95 | 1.95 |
| Fr15–Hg3 | 3.960 | 1 | 0.052 | 1.98 | 1.98 |
| Fr17–Hg1 | 3.973 | 1 | 0.052 | 1.99 | 1.99 |
| Fr15–Hg2 | 3.976 | 1 | 0.051 | 1.99 | 1.99 |
| Fr16–Hg1 | 3.979 | 1 | 0.051 | 1.99 | 1.99 |
| Fr17–Hg4 | 3.983 | 1 | 0.051 | 1.99 | 1.99 |
| Fr18–Hg3 | 3.988 | 1 | 0.051 | 1.99 | 1.99 |
| Fr16–Hg4 | 3.990 | 1 | 0.051 | 2.00 | 2.00 |
| Fr18–Hg2 | 3.993 | 1 | 0.050 | 2.00 | 2.00 |

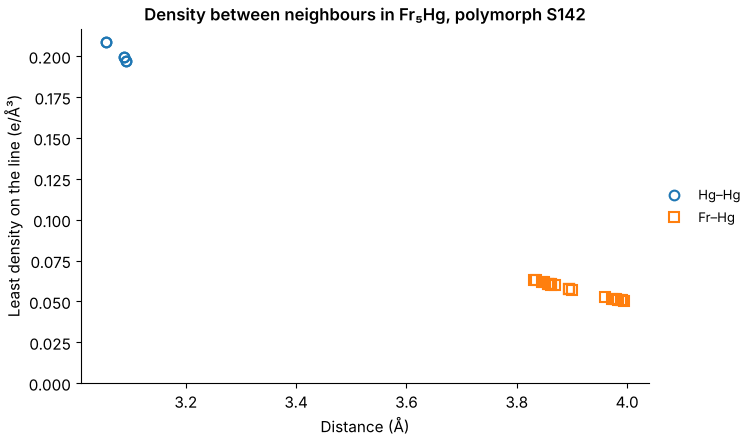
The least electron density on the straight line between each pair of neighbours, against their distance.

This is the density in e/Å³ along the densest contact of each pair of elements, against the share of the way from the first atom to the second.

| Share | Hg–Hg, 3.06 Å | Fr–Hg, 3.83 Å |
| --- | --- | --- |
| 0.15 | 16.8 | 8.18 |
| 0.20 | 6.8 | 2.35 |
| 0.25 | 2.7 | 1.05 |
| 0.30 | 1.17 | 0.523 |
| 0.35 | 0.583 | 0.26 |
| 0.40 | 0.337 | 0.132 |
| 0.45 | 0.237 | 0.078 |
| 0.50 | 0.209 | 0.0633 |
| 0.55 | 0.237 | 0.0745 |
| 0.60 | 0.337 | 0.115 |
| 0.65 | 0.583 | 0.204 |
| 0.70 | 1.17 | 0.412 |
| 0.75 | 2.7 | 0.966 |
| 0.80 | 6.8 | 2.69 |
| 0.85 | 16.8 | 8.46 |

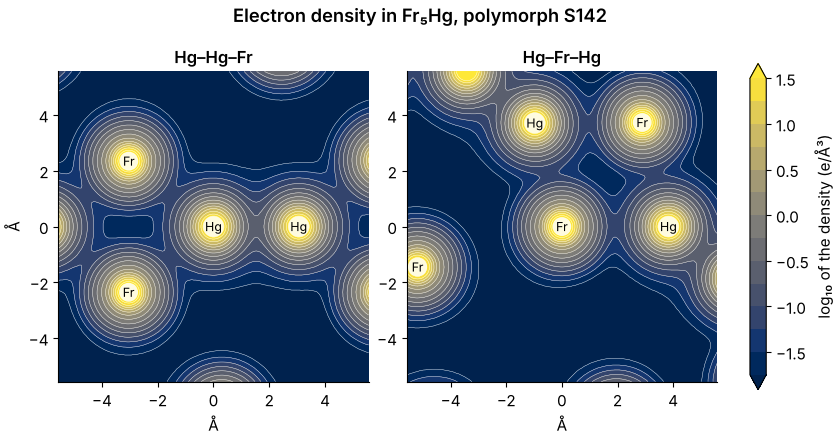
The density of all electrons in planes through Hg–Hg–Fr and Hg–Fr–Hg, with contours a quarter of a decade apart. Atoms within 0.35 Å of a plane are labelled.

The electron localisation function, ELF, is near 1 where electrons pair, 0.5 in a uniform gas, and near 0 between closed shells. It was found from the smooth valence orbitals on a grid of 32×60×270 points, so it is only qualitative near a nucleus, and means nothing inside the cores. These are its values along the same lines.

| Share | Hg–Hg | Fr–Hg |
| --- | --- | --- |
| 0.25 | 0.49 | 0.89 |
| 0.30 | 0.39 | 0.83 |
| 0.35 | 0.32 | 0.68 |
| 0.40 | 0.26 | 0.34 |
| 0.45 | 0.21 | 0.10 |
| 0.50 | 0.19 | 0.06 |
| 0.55 | 0.21 | 0.12 |
| 0.60 | 0.26 | 0.26 |
| 0.65 | 0.32 | 0.33 |
| 0.70 | 0.39 | 0.35 |
| 0.75 | 0.49 | 0.40 |

| Pair | Mean ELF where the density is least |
| --- | --- |
| Hg–Hg | 0.19 |
| Fr–Hg | 0.06 |

Its maxima above 0.6 that lie over 0.45 Å from every nucleus mark bonding pairs, lone pairs, or the closed outer shell of an anion or a cation. One this close to a heavy atom can lie inside its core. In a void with almost no density the function is unreliable. This is the highest beside each site.

| Nearest site | ELF | Fractional position | Distance (Å) | Next nearest | Its distance (Å) |
| --- | --- | --- | --- | --- | --- |
| Fr17 | 0.90 | 0.312 0.483 0.778 | 0.86 | Hg2 | 3.39 |
| Fr16 | 0.90 | 0.344 0.483 0.711 | 0.86 | Hg2 | 3.35 |
| Fr15 | 0.90 | 0.844 0.983 0.711 | 0.86 | Hg1 | 3.32 |
| Fr18 | 0.90 | 0.812 0.983 0.778 | 0.89 | Hg1 | 3.37 |
| Fr8 | 0.90 | 0.906 0.633 0.278 | 0.88 | Fr6 | 4.59 |
| Fr2 | 0.90 | 0.531 0.417 0.978 | 0.88 | Fr20 | 4.59 |
| Fr19 | 0.90 | 0.156 0.267 0.904 | 0.88 | Fr20 | 4.68 |
| Fr20 | 0.90 | 0.688 0.767 0.904 | 0.87 | Fr19 | 4.82 |
| Fr14 | 0.90 | 0.375 0.800 0.615 | 0.88 | Fr16 | 4.58 |
| Fr6 | 0.90 | 0.031 0.883 0.215 | 0.87 | Fr8 | 4.46 |
| Fr5 | 0.90 | 0.469 0.467 0.181 | 0.87 | Fr3 | 4.53 |
| Fr7 | 0.90 | 0.438 0.167 0.285 | 0.87 | Fr5 | 4.60 |
| Fr3 | 0.90 | 0.562 0.733 0.119 | 0.89 | Fr5 | 4.67 |
| Fr13 | 0.90 | 0.906 0.367 0.585 | 0.87 | Fr11 | 4.54 |
| Fr11 | 0.90 | 0.062 0.550 0.493 | 0.88 | Fr12 | 4.83 |
| Fr9 | 0.90 | 0.188 0.833 0.381 | 0.88 | Fr8 | 4.60 |
| Fr1 | 0.90 | 0.031 0.883 0.978 | 0.88 | Fr20 | 4.59 |
| Fr4 | 0.90 | 0.094 0.233 0.115 | 0.88 | Fr5 | 4.68 |
| Fr10 | 0.90 | 0.750 0.250 0.407 | 0.88 | Fr12 | 4.66 |
| Fr12 | 0.90 | 0.594 0.050 0.493 | 0.88 | Fr11 | 4.90 |

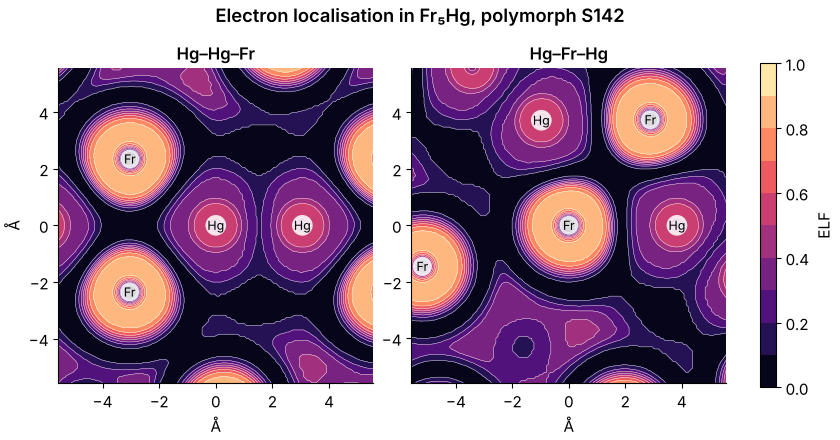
The electron localisation function of the valence electrons in planes through Hg–Hg–Fr and Hg–Fr–Hg. Atoms within 0.35 Å of a plane are labelled, and values inside their cores mean nothing. Any specks or ragged edges where the density is low are numerical noise.

VASP averages an electron's electrostatic energy in the smooth density over a small sphere round each nucleus. Between atoms of one element, a lower energy tends to bind the core electrons more tightly. It isn't a core level, which also feels exchange and correlation, and the true shape of the atom's own shells inside its sphere. So calculated core levels can split by more or less. These are VASP's values in eV, with the atoms in order of atomic number.

```
 average (electrostatic) potential at core
       1-100.3823       2-100.3757       3-100.3816       4-100.3759       5 -60.4915
       6 -60.4871       7 -60.4806       8 -60.4774       9 -60.4892      10 -60.4887
      11 -60.4944      12 -60.4923      13 -60.4718      14 -60.4750      15 -60.4720
      16 -60.4663      17 -60.5395      18 -60.5348      19 -59.8938      20 -59.9047
      21 -59.8973      22 -59.9151      23 -60.5479      24 -60.5444
```

| Site | Energy at the core (eV) | Below the element's mean (eV) | Madelung potential of the Bader charges (V) |
| --- | --- | --- | --- |
| Fr1 | -60.492 | +0.11 | +0.26 |
| Fr2 | -60.487 | +0.11 | +0.22 |
| Fr3 | -60.481 | +0.10 | +0.22 |
| Fr4 | -60.477 | +0.10 | +0.28 |
| Fr5 | -60.489 | +0.11 | +0.39 |
| Fr6 | -60.489 | +0.11 | +0.39 |
| Fr7 | -60.494 | +0.12 | +0.43 |
| Fr8 | -60.492 | +0.11 | +0.39 |
| Fr9 | -60.472 | +0.09 | +0.26 |
| Fr10 | -60.475 | +0.10 | +0.31 |
| Fr11 | -60.472 | +0.09 | +0.24 |
| Fr12 | -60.466 | +0.09 | +0.25 |
| Fr13 | -60.539 | +0.16 | +0.44 |
| Fr14 | -60.535 | +0.16 | – |
| Fr15 | -59.894 | -0.48 | -4.26 |
| Fr16 | -59.905 | -0.47 | -4.22 |
| Fr17 | -59.897 | -0.48 | -4.23 |
| Fr18 | -59.915 | -0.46 | -4.19 |
| Fr19 | -60.548 | +0.17 | +0.49 |
| Fr20 | -60.544 | +0.17 | +0.45 |
| Hg1 | -100.382 | 0.00 | -0.16 |
| Hg2 | -100.376 | 0.00 | -0.16 |
| Hg3 | -100.382 | 0.00 | -0.15 |
| Hg4 | -100.376 | 0.00 | -0.19 |

The Madelung potentials are Ewald sums over point charges at the other nuclei. A higher one binds electrons more tightly, but it leaves out the atom's own charge and the shapes of its neighbours, so it need not follow small shifts. Their energy, E = ½ Σ qV, is -0.16 eV per atom with the Bader charges.

## Vibrations at the zone centre, in DFT: polymorph S142 of Fr5Hg

### The relaxed cell

Frequencies are curvatures of the energy at its minimum, and a low one moves a lot with a small error in the structure. So the cell and the atoms were relaxed again with the settings that give the forces: r²SCAN+rVV10 in our DFT code, with projector-augmented waves up to 500 eV and a mesh of 8×8×1 k-points through Γ. All the runs here are without spin polarisation or spin–orbit coupling, so what follows holds for the unpolarised crystal only. Our DFT code's steps follow, between which the energy can also shift slightly as the basis follows the cell. The aim was forces under 0.004 eV/Å and stresses under 0.01 GPa.

| Step | Energy above the lowest (meV/atom) | Largest force component (eV/Å) | Pressure (GPa) |
| --- | --- | --- | --- |
| 1 | 0.111 | 0.0054 | 0.009 |
| 2 | 0.103 | 0.0042 | 0.007 |
| 3 | 0.062 | 0.0038 | -0.002 |
| 4 | 0.027 | 0.0015 | 0.003 |
| 5 | 0.017 | 0.0006 | 0.001 |
| 6 | 0.017 | 0.0005 | 0.000 |
| 7 | 0.016 | 0.0006 | -0.001 |
| 8 | 0.000 | 0.0006 | -0.001 |

The volume went from 92.773 to 92.954 Å³ per atom. The total energy at rest is -14571.4703 eV per atom, which compares only with runs of the same build and settings. The space group is P1 and the point group 1. The primitive cell that it returned, averaged over that symmetry, has these vectors, as rows in Å. They fix the Cartesian axes x, y and z of every tensor below:

```
 5.3713  -0.0018   0.0337
 2.6799   4.6595   0.0616
 2.7746   1.2414  44.5897
```

| Atom | Fractional coordinates in the primitive cell |
| --- | --- |
| Hg1 | 0.68914 0.13413 0.25365 |
| Hg2 | 0.35549 0.80024 0.25360 |
| Fr1 | 0.77922 0.21553 0.00322 |
| Fr2 | 0.47760 0.90962 0.90357 |
| Fr3 | 0.84534 0.27970 0.80367 |
| Fr4 | 0.21130 0.64988 0.70354 |
| Fr5 | 0.57596 0.02054 0.60357 |
| Fr6 | 0.94136 0.39035 0.50387 |
| Fr7 | 0.63723 0.08305 0.40351 |
| Fr8 | 0.00214 0.44839 0.30668 |
| Fr9 | 0.04254 0.48597 0.20055 |
| Fr10 | 0.41019 0.84979 0.10363 |

On the 8×8×1 k-mesh, r²SCAN+rVV10 gives this structure no gap. The levels are filled as a metal's, with a Gaussian smearing of 0.1 eV, and the frequencies can depend on both that width and the mesh. The response to an electric field wasn't calculated, as that is done here only for gaps above 0.3 eV.

### Displaced cells and force constants

Each atom that symmetry doesn't relate to an earlier one was moved by 0.015 Å, in as many directions as its site's symmetry needs, and in both senses unless symmetry turns one into the other. That takes 72 cells, where there would be 72 without symmetry. Our DFT code returned these energies in eV (at zero smearing) and forces along x, y and z in eV/Å, with the shifts in Å:

```
at rest; energy -174857.644053
Hg1 0.00003 -0.00048 -0.00016
Hg2 0.00010 0.00044 0.00003
Fr1 -0.00001 0.00006 -0.00010
Fr2 0.00011 0.00026 0.00012
Fr3 -0.00004 0.00006 -0.00011
Fr4 -0.00009 0.00002 0.00010
Fr5 -0.00006 -0.00010 -0.00011
Fr6 -0.00021 -0.00036 0.00014
Fr7 0.00010 0.00011 -0.00030
Fr8 0.00023 0.00050 -0.00025
Fr9 -0.00016 -0.00057 0.00033
Fr10 -0.00001 0.00005 0.00032

Hg1 moved by 0.01500 0.00000 0.00009; energy -174857.643880
Hg1 -0.02819 -0.00010 -0.00040
Hg2 0.01845 -0.00013 0.00024
Fr1 0.00000 0.00006 -0.00009
Fr2 0.00011 0.00026 0.00012
Fr3 -0.00005 0.00007 -0.00011
Fr4 -0.00008 0.00002 0.00010
Fr5 -0.00007 -0.00010 -0.00012
Fr6 -0.00020 -0.00036 0.00014
Fr7 0.00014 0.00011 -0.00030
Fr8 0.00517 0.00058 -0.00009
Fr9 0.00478 -0.00045 0.00021
Fr10 -0.00006 0.00005 0.00032

Hg1 moved by -0.01500 0.00000 -0.00009; energy -174857.643803
Hg1 0.02822 -0.00024 0.00006
Hg2 -0.01823 0.00013 -0.00016
Fr1 -0.00002 0.00007 -0.00010
Fr2 0.00012 0.00025 0.00013
Fr3 -0.00003 0.00006 -0.00011
Fr4 -0.00010 0.00002 0.00009
Fr5 -0.00005 -0.00010 -0.00012
Fr6 -0.00022 -0.00036 0.00014
Fr7 0.00007 0.00011 -0.00030
Fr8 -0.00471 0.00056 -0.00026
Fr9 -0.00510 -0.00056 0.00031
Fr10 0.00005 0.00005 0.00032

Hg1 moved by 0.00748 0.01300 0.00017; energy -174857.643877
Hg1 -0.01372 -0.02501 -0.00055
Hg2 0.00875 0.01657 0.00032
Fr1 -0.00001 0.00007 -0.00009
Fr2 0.00011 0.00025 0.00012
Fr3 -0.00004 0.00006 -0.00011
Fr4 -0.00008 0.00003 0.00010
Fr5 -0.00006 -0.00010 -0.00011
Fr6 -0.00021 -0.00035 0.00014
Fr7 0.00012 0.00013 -0.00030
Fr8 0.00276 0.00471 -0.00004
Fr9 0.00241 0.00364 0.00021
Fr10 -0.00003 0.00000 0.00032

Hg1 moved by -0.00748 -0.01300 -0.00017; energy -174857.643809
Hg1 0.01430 0.02373 0.00025
Hg2 -0.00931 -0.01522 -0.00020
Fr1 -0.00001 0.00006 -0.00010
Fr2 0.00011 0.00026 0.00013
Fr3 -0.00003 0.00007 -0.00011
Fr4 -0.00009 0.00001 0.00009
Fr5 -0.00006 -0.00009 -0.00012
Fr6 -0.00022 -0.00037 0.00014
Fr7 0.00008 0.00008 -0.00031
Fr8 -0.00218 -0.00377 -0.00031
Fr9 -0.00261 -0.00485 0.00030
Fr10 0.00002 0.00010 0.00032

Hg1 moved by 0.00093 0.00042 0.01497; energy -174857.643916
Hg1 -0.00182 -0.00138 -0.01897
Hg2 0.00137 0.00110 0.00628
Fr1 -0.00001 0.00006 -0.00008
Fr2 0.00012 0.00026 0.00014
Fr3 -0.00004 0.00006 -0.00012
Fr4 -0.00009 0.00002 0.00009
Fr5 -0.00006 -0.00010 -0.00010
Fr6 -0.00022 -0.00036 0.00015
Fr7 0.00011 0.00011 -0.00070
Fr8 0.00055 0.00067 0.00644
Fr9 0.00009 -0.00050 0.00685
Fr10 0.00000 0.00006 -0.00004

Hg1 moved by -0.00093 -0.00042 -0.01497; energy -174857.643908
Hg1 0.00188 0.00042 0.01859
Hg2 -0.00118 -0.00022 -0.00621
Fr1 -0.00001 0.00007 -0.00011
Fr2 0.00011 0.00026 0.00011
Fr3 -0.00004 0.00007 -0.00010
Fr4 -0.00009 0.00002 0.00011
Fr5 -0.00006 -0.00010 -0.00013
Fr6 -0.00021 -0.00036 0.00014
Fr7 0.00010 0.00010 0.00008
Fr8 -0.00007 0.00035 -0.00679
Fr9 -0.00043 -0.00066 -0.00635
Fr10 -0.00001 0.00005 0.00068

Hg2 moved by 0.01500 0.00000 0.00009; energy -174857.643805
Hg1 0.01835 -0.00017 0.00000
Hg2 -0.02810 0.00020 -0.00020
Fr1 -0.00002 0.00007 -0.00010
Fr2 0.00012 0.00025 0.00013
Fr3 -0.00003 0.00006 -0.00011
Fr4 -0.00010 0.00002 0.00010
Fr5 -0.00005 -0.00010 -0.00012
Fr6 -0.00023 -0.00036 0.00015
Fr7 0.00006 0.00011 -0.00030
Fr8 0.00519 0.00049 -0.00023
Fr9 0.00477 -0.00063 0.00034
Fr10 0.00003 0.00005 0.00032

Hg2 moved by -0.01500 0.00000 -0.00009; energy -174857.643879
Hg1 -0.01832 0.00010 -0.00039
Hg2 0.02832 0.00007 0.00022
Fr1 0.00000 0.00006 -0.00009
Fr2 0.00011 0.00026 0.00012
Fr3 -0.00005 0.00007 -0.00011
Fr4 -0.00008 0.00002 0.00010
Fr5 -0.00007 -0.00010 -0.00012
Fr6 -0.00020 -0.00036 0.00014
Fr7 0.00014 0.00011 -0.00030
Fr8 -0.00472 0.00038 -0.00013
Fr9 -0.00509 -0.00065 0.00017
Fr10 -0.00004 0.00005 0.00031

Hg2 moved by 0.00748 0.01300 0.00017; energy -174857.643809
Hg1 0.00944 0.01519 0.00012
Hg2 -0.01418 -0.02377 -0.00034
Fr1 -0.00001 0.00006 -0.00010
Fr2 0.00011 0.00026 0.00013
Fr3 -0.00004 0.00007 -0.00011
Fr4 -0.00009 0.00001 0.00010
Fr5 -0.00006 -0.00009 -0.00012
Fr6 -0.00022 -0.00037 0.00015
Fr7 0.00008 0.00007 -0.00030
Fr8 0.00269 0.00479 -0.00022
Fr9 0.00225 0.00369 0.00040
Fr10 0.00001 0.00009 0.00032

Hg2 moved by -0.00748 -0.01300 -0.00017; energy -174857.643876
Hg1 -0.00863 -0.01661 -0.00041
Hg2 0.01386 0.02499 0.00041
Fr1 -0.00001 0.00007 -0.00010
Fr2 0.00011 0.00025 0.00012
Fr3 -0.00004 0.00006 -0.00011
Fr4 -0.00008 0.00003 0.00010
Fr5 -0.00006 -0.00010 -0.00011
Fr6 -0.00021 -0.00035 0.00014
Fr7 0.00012 0.00014 -0.00030
Fr8 -0.00234 -0.00372 -0.00013
Fr9 -0.00269 -0.00477 0.00012
Fr10 -0.00003 0.00002 0.00031

Hg2 moved by 0.00093 0.00042 0.01497; energy -174857.643908
Hg1 0.00131 0.00018 0.00613
Hg2 -0.00175 -0.00046 -0.01872
Fr1 -0.00001 0.00007 -0.00009
Fr2 0.00011 0.00025 0.00013
Fr3 -0.00004 0.00007 -0.00012
Fr4 -0.00009 0.00002 0.00009
Fr5 -0.00006 -0.00010 -0.00011
Fr6 -0.00021 -0.00036 0.00017
Fr7 0.00011 0.00011 -0.00066
Fr8 0.00050 0.00058 0.00643
Fr9 0.00014 -0.00042 0.00686
Fr10 0.00000 0.00006 -0.00007

Hg2 moved by -0.00093 -0.00042 -0.01497; energy -174857.643916
Hg1 -0.00125 -0.00114 -0.00648
Hg2 0.00195 0.00135 0.01876
Fr1 -0.00001 0.00006 -0.00011
Fr2 0.00012 0.00026 0.00011
Fr3 -0.00004 0.00006 -0.00011
Fr4 -0.00009 0.00002 0.00011
Fr5 -0.00006 -0.00010 -0.00014
Fr6 -0.00021 -0.00036 0.00012
Fr7 0.00010 0.00010 0.00005
Fr8 -0.00001 0.00042 -0.00678
Fr9 -0.00048 -0.00074 -0.00635
Fr10 -0.00001 0.00005 0.00071

Fr1 moved by 0.01500 0.00000 0.00009; energy -174857.644053
Hg1 0.00003 -0.00049 -0.00018
Hg2 0.00010 0.00045 0.00003
Fr1 -0.00047 0.00008 -0.00007
Fr2 0.00034 0.00023 0.00010
Fr3 -0.00004 0.00007 -0.00011
Fr4 -0.00009 0.00002 0.00010
Fr5 -0.00006 -0.00010 -0.00011
Fr6 -0.00021 -0.00036 0.00015
Fr7 0.00010 0.00011 -0.00030
Fr8 0.00023 0.00050 -0.00025
Fr9 -0.00016 -0.00057 0.00033
Fr10 0.00023 0.00006 0.00031

Fr1 moved by -0.01500 0.00000 -0.00009; energy -174857.644047
Hg1 0.00002 -0.00048 -0.00018
Hg2 0.00010 0.00044 0.00003
Fr1 0.00045 0.00006 -0.00013
Fr2 -0.00011 0.00027 0.00014
Fr3 -0.00004 0.00006 -0.00011
Fr4 -0.00008 0.00002 0.00010
Fr5 -0.00006 -0.00010 -0.00012
Fr6 -0.00021 -0.00036 0.00015
Fr7 0.00010 0.00011 -0.00030
Fr8 0.00023 0.00050 -0.00026
Fr9 -0.00016 -0.00057 0.00034
Fr10 -0.00024 0.00004 0.00033

Fr1 moved by 0.00748 0.01300 0.00017; energy -174857.644053
Hg1 0.00003 -0.00047 -0.00015
Hg2 0.00010 0.00043 0.00007
Fr1 -0.00023 -0.00035 -0.00007
Fr2 0.00021 0.00047 0.00011
Fr3 -0.00004 0.00007 -0.00011
Fr4 -0.00009 0.00002 0.00009
Fr5 -0.00006 -0.00010 -0.00012
Fr6 -0.00021 -0.00036 0.00015
Fr7 0.00010 0.00011 -0.00030
Fr8 0.00023 0.00050 -0.00025
Fr9 -0.00016 -0.00057 0.00033
Fr10 0.00012 0.00025 0.00030

Fr1 moved by -0.00748 -0.01300 -0.00017; energy -174857.644046
Hg1 0.00002 -0.00049 -0.00016
Hg2 0.00010 0.00045 0.00001
Fr1 0.00021 0.00047 -0.00012
Fr2 0.00002 0.00005 0.00014
Fr3 -0.00004 0.00006 -0.00011
Fr4 -0.00009 0.00003 0.00010
Fr5 -0.00006 -0.00010 -0.00012
Fr6 -0.00021 -0.00036 0.00015
Fr7 0.00010 0.00011 -0.00031
Fr8 0.00023 0.00050 -0.00026
Fr9 -0.00016 -0.00057 0.00033
Fr10 -0.00013 -0.00015 0.00033

Fr1 moved by 0.00093 0.00042 0.01497; energy -174857.643980
Hg1 0.00004 -0.00048 -0.00017
Hg2 0.00009 0.00044 0.00003
Fr1 0.00002 0.00011 -0.00503
Fr2 0.00009 0.00023 0.00287
Fr3 -0.00004 0.00007 -0.00037
Fr4 -0.00009 0.00002 0.00011
Fr5 -0.00006 -0.00010 -0.00012
Fr6 -0.00021 -0.00036 0.00014
Fr7 0.00010 0.00011 -0.00033
Fr8 0.00023 0.00050 -0.00023
Fr9 -0.00016 -0.00057 0.00013
Fr10 -0.00002 0.00003 0.00293

Fr1 moved by -0.00093 -0.00042 -0.01497; energy -174857.644052
Hg1 0.00002 -0.00048 -0.00019
Hg2 0.00011 0.00045 0.00004
Fr1 -0.00004 0.00002 0.00483
Fr2 0.00013 0.00028 -0.00267
Fr3 -0.00004 0.00006 0.00016
Fr4 -0.00009 0.00002 0.00008
Fr5 -0.00006 -0.00010 -0.00012
Fr6 -0.00021 -0.00036 0.00015
Fr7 0.00010 0.00011 -0.00028
Fr8 0.00023 0.00050 -0.00028
Fr9 -0.00016 -0.00057 0.00053
Fr10 0.00001 0.00008 -0.00225

Fr2 moved by 0.01500 0.00000 0.00009; energy -174857.644047
Hg1 0.00003 -0.00048 -0.00018
Hg2 0.00010 0.00044 0.00008
Fr1 0.00022 0.00005 -0.00011
Fr2 -0.00035 0.00027 0.00015
Fr3 0.00019 0.00007 -0.00012
Fr4 -0.00009 0.00002 0.00010
Fr5 -0.00005 -0.00010 -0.00012
Fr6 -0.00022 -0.00036 0.00014
Fr7 0.00010 0.00011 -0.00031
Fr8 0.00023 0.00050 -0.00026
Fr9 -0.00016 -0.00057 0.00034
Fr10 0.00000 0.00005 0.00031

Fr2 moved by -0.01500 0.00000 -0.00009; energy -174857.644052
Hg1 0.00003 -0.00048 -0.00017
Hg2 0.00010 0.00044 0.00003
Fr1 -0.00024 0.00009 -0.00008
Fr2 0.00058 0.00024 0.00010
Fr3 -0.00027 0.00006 -0.00010
Fr4 -0.00009 0.00002 0.00010
Fr5 -0.00007 -0.00010 -0.00012
Fr6 -0.00021 -0.00036 0.00015
Fr7 0.00010 0.00011 -0.00030
Fr8 0.00023 0.00050 -0.00025
Fr9 -0.00016 -0.00057 0.00033
Fr10 -0.00001 0.00005 0.00031

Fr2 moved by 0.00748 0.01300 0.00017; energy -174857.644050
Hg1 0.00003 -0.00048 -0.00017
Hg2 0.00010 0.00044 0.00005
Fr1 0.00009 0.00027 -0.00011
Fr2 -0.00011 -0.00016 0.00014
Fr3 0.00008 0.00027 -0.00012
Fr4 -0.00009 0.00002 0.00010
Fr5 -0.00006 -0.00009 -0.00012
Fr6 -0.00021 -0.00036 0.00015
Fr7 0.00010 0.00011 -0.00030
Fr8 0.00023 0.00050 -0.00026
Fr9 -0.00016 -0.00057 0.00033
Fr10 0.00000 0.00005 0.00031

Fr2 moved by -0.00748 -0.01300 -0.00017; energy -174857.644049
Hg1 0.00003 -0.00048 -0.00016
Hg2 0.00010 0.00044 0.00006
Fr1 -0.00010 -0.00015 -0.00008
Fr2 0.00033 0.00068 0.00011
Fr3 -0.00016 -0.00014 -0.00010
Fr4 -0.00009 0.00002 0.00010
Fr5 -0.00006 -0.00010 -0.00012
Fr6 -0.00021 -0.00036 0.00015
Fr7 0.00010 0.00011 -0.00031
Fr8 0.00023 0.00050 -0.00025
Fr9 -0.00016 -0.00057 0.00033
Fr10 -0.00001 0.00005 0.00031

Fr2 moved by 0.00093 0.00042 0.01497; energy -174857.644026
Hg1 0.00003 -0.00048 -0.00015
Hg2 0.00010 0.00044 0.00008
Fr1 -0.00003 0.00004 0.00269
Fr2 0.00014 0.00030 -0.00485
Fr3 -0.00005 0.00005 0.00259
Fr4 -0.00009 0.00002 -0.00016
Fr5 -0.00006 -0.00010 -0.00010
Fr6 -0.00021 -0.00036 0.00015
Fr7 0.00010 0.00011 -0.00031
Fr8 0.00023 0.00050 -0.00027
Fr9 -0.00016 -0.00057 0.00031
Fr10 0.00000 0.00005 0.00005

Fr2 moved by -0.00093 -0.00042 -0.01497; energy -174857.644006
Hg1 0.00003 -0.00048 -0.00022
Hg2 0.00009 0.00044 0.00003
Fr1 0.00001 0.00009 -0.00284
Fr2 0.00009 0.00021 0.00509
Fr3 -0.00003 0.00008 -0.00285
Fr4 -0.00009 0.00002 0.00036
Fr5 -0.00006 -0.00010 -0.00014
Fr6 -0.00021 -0.00036 0.00014
Fr7 0.00010 0.00011 -0.00030
Fr8 0.00023 0.00050 -0.00024
Fr9 -0.00016 -0.00057 0.00036
Fr10 -0.00001 0.00005 0.00058

Fr3 moved by 0.01500 0.00000 0.00009; energy -174857.644051
Hg1 0.00002 -0.00048 -0.00015
Hg2 0.00011 0.00044 0.00007
Fr1 -0.00001 0.00007 -0.00010
Fr2 0.00034 0.00026 0.00012
Fr3 -0.00051 0.00005 -0.00009
Fr4 0.00016 0.00003 0.00008
Fr5 -0.00007 -0.00010 -0.00012
Fr6 -0.00021 -0.00036 0.00014
Fr7 0.00010 0.00011 -0.00030
Fr8 0.00023 0.00050 -0.00026
Fr9 -0.00016 -0.00057 0.00033
Fr10 0.00000 0.00005 0.00032

Fr3 moved by -0.01500 0.00000 -0.00009; energy -174857.644047
Hg1 0.00004 -0.00048 -0.00016
Hg2 0.00009 0.00044 0.00006
Fr1 -0.00001 0.00006 -0.00010
Fr2 -0.00012 0.00025 0.00014
Fr3 0.00044 0.00008 -0.00013
Fr4 -0.00033 0.00001 0.00011
Fr5 -0.00004 -0.00010 -0.00012
Fr6 -0.00022 -0.00036 0.00015
Fr7 0.00010 0.00011 -0.00030
Fr8 0.00023 0.00050 -0.00025
Fr9 -0.00016 -0.00057 0.00033
Fr10 -0.00001 0.00005 0.00032

Fr3 moved by 0.00748 0.01300 0.00017; energy -174857.644052
Hg1 0.00002 -0.00049 -0.00020
Hg2 0.00011 0.00045 0.00003
Fr1 -0.00001 0.00007 -0.00010
Fr2 0.00023 0.00046 0.00012
Fr3 -0.00029 -0.00036 -0.00010
Fr4 0.00005 0.00024 0.00009
Fr5 -0.00007 -0.00011 -0.00012
Fr6 -0.00021 -0.00035 0.00015
Fr7 0.00010 0.00011 -0.00030
Fr8 0.00023 0.00050 -0.00025
Fr9 -0.00016 -0.00057 0.00034
Fr10 0.00000 0.00006 0.00032

Fr3 moved by -0.00748 -0.01300 -0.00017; energy -174857.644046
Hg1 0.00003 -0.00047 -0.00019
Hg2 0.00010 0.00043 0.00004
Fr1 -0.00001 0.00006 -0.00010
Fr2 -0.00001 0.00005 0.00013
Fr3 0.00021 0.00049 -0.00012
Fr4 -0.00022 -0.00020 0.00010
Fr5 -0.00005 -0.00008 -0.00012
Fr6 -0.00022 -0.00037 0.00015
Fr7 0.00010 0.00011 -0.00030
Fr8 0.00023 0.00050 -0.00025
Fr9 -0.00016 -0.00057 0.00033
Fr10 -0.00001 0.00005 0.00032

Fr3 moved by 0.00093 0.00042 0.01497; energy -174857.644024
Hg1 0.00003 -0.00048 -0.00018
Hg2 0.00010 0.00044 0.00003
Fr1 -0.00001 0.00007 -0.00037
Fr2 0.00010 0.00024 0.00287
Fr3 -0.00002 0.00010 -0.00503
Fr4 -0.00010 0.00000 0.00274
Fr5 -0.00006 -0.00010 -0.00038
Fr6 -0.00021 -0.00036 0.00017
Fr7 0.00010 0.00011 -0.00030
Fr8 0.00023 0.00050 -0.00025
Fr9 -0.00016 -0.00057 0.00036
Fr10 -0.00001 0.00005 0.00033

Fr3 moved by -0.00093 -0.00042 -0.01497; energy -174857.644009
Hg1 0.00003 -0.00048 -0.00019
Hg2 0.00010 0.00044 0.00003
Fr1 -0.00001 0.00006 0.00017
Fr2 0.00013 0.00028 -0.00257
Fr3 -0.00006 0.00003 0.00481
Fr4 -0.00007 0.00004 -0.00260
Fr5 -0.00006 -0.00010 0.00014
Fr6 -0.00021 -0.00036 0.00012
Fr7 0.00010 0.00011 -0.00031
Fr8 0.00023 0.00050 -0.00025
Fr9 -0.00016 -0.00057 0.00031
Fr10 0.00000 0.00005 0.00029

Fr4 moved by 0.01500 0.00000 0.00009; energy -174857.644047
Hg1 0.00004 -0.00048 -0.00019
Hg2 0.00009 0.00044 0.00004
Fr1 -0.00002 0.00006 -0.00010
Fr2 0.00011 0.00026 0.00012
Fr3 0.00021 0.00007 -0.00012
Fr4 -0.00056 0.00000 0.00013
Fr5 0.00019 -0.00008 -0.00014
Fr6 -0.00022 -0.00036 0.00014
Fr7 0.00010 0.00011 -0.00030
Fr8 0.00023 0.00050 -0.00025
Fr9 -0.00016 -0.00057 0.00034
Fr10 -0.00001 0.00005 0.00032

Fr4 moved by -0.01500 0.00000 -0.00009; energy -174857.644051
Hg1 0.00002 -0.00048 -0.00015
Hg2 0.00011 0.00044 0.00003
Fr1 0.00000 0.00006 -0.00010
Fr2 0.00012 0.00026 0.00012
Fr3 -0.00028 0.00005 -0.00009
Fr4 0.00039 0.00004 0.00007
Fr5 -0.00031 -0.00011 -0.00010
Fr6 -0.00021 -0.00036 0.00014
Fr7 0.00011 0.00011 -0.00030
Fr8 0.00023 0.00050 -0.00025
Fr9 -0.00016 -0.00057 0.00033
Fr10 0.00000 0.00005 0.00032

Fr4 moved by 0.00748 0.01300 0.00017; energy -174857.644048
Hg1 0.00004 -0.00047 -0.00018
Hg2 0.00009 0.00043 0.00006
Fr1 -0.00001 0.00006 -0.00010
Fr2 0.00011 0.00025 0.00012
Fr3 0.00009 0.00029 -0.00011
Fr4 -0.00034 -0.00041 0.00011
Fr5 0.00008 0.00013 -0.00012
Fr6 -0.00022 -0.00036 0.00014
Fr7 0.00010 0.00010 -0.00030
Fr8 0.00023 0.00050 -0.00025
Fr9 -0.00016 -0.00057 0.00033
Fr10 -0.00001 0.00005 0.00031

Fr4 moved by -0.00748 -0.01300 -0.00017; energy -174857.644050
Hg1 0.00002 -0.00049 -0.00015
Hg2 0.00010 0.00045 0.00003
Fr1 -0.00001 0.00007 -0.00010
Fr2 0.00011 0.00026 0.00012
Fr3 -0.00017 -0.00015 -0.00010
Fr4 0.00017 0.00045 0.00008
Fr5 -0.00019 -0.00032 -0.00011
Fr6 -0.00021 -0.00036 0.00015
Fr7 0.00010 0.00011 -0.00030
Fr8 0.00023 0.00050 -0.00025
Fr9 -0.00016 -0.00057 0.00033
Fr10 0.00000 0.00005 0.00031

Fr4 moved by 0.00093 0.00042 0.01497; energy -174857.644002
Hg1 0.00003 -0.00048 -0.00018
Hg2 0.00010 0.00044 0.00003
Fr1 -0.00001 0.00006 -0.00008
Fr2 0.00012 0.00026 -0.00014
Fr3 -0.00005 0.00005 0.00258
Fr4 -0.00006 0.00005 -0.00482
Fr5 -0.00007 -0.00012 0.00258
Fr6 -0.00021 -0.00036 -0.00012
Fr7 0.00010 0.00011 -0.00028
Fr8 0.00023 0.00050 -0.00023
Fr9 -0.00016 -0.00057 0.00033
Fr10 0.00000 0.00005 0.00032

Fr4 moved by -0.00093 -0.00042 -0.01497; energy -174857.644031
Hg1 0.00003 -0.00048 -0.00017
Hg2 0.00010 0.00044 0.00005
Fr1 -0.00001 0.00007 -0.00012
Fr2 0.00011 0.00025 0.00038
Fr3 -0.00003 0.00008 -0.00276
Fr4 -0.00012 -0.00001 0.00501
Fr5 -0.00004 -0.00008 -0.00285
Fr6 -0.00022 -0.00036 0.00041
Fr7 0.00010 0.00011 -0.00032
Fr8 0.00023 0.00050 -0.00028
Fr9 -0.00016 -0.00057 0.00033
Fr10 -0.00001 0.00005 0.00031

Fr5 moved by 0.01500 0.00000 0.00009; energy -174857.644047
Hg1 0.00002 -0.00048 -0.00015
Hg2 0.00011 0.00044 0.00006
Fr1 -0.00001 0.00006 -0.00009
Fr2 0.00012 0.00026 0.00012
Fr3 -0.00005 0.00006 -0.00011
Fr4 0.00016 0.00003 0.00009
Fr5 -0.00054 -0.00012 -0.00009
Fr6 0.00002 -0.00035 0.00013
Fr7 0.00011 0.00011 -0.00030
Fr8 0.00024 0.00050 -0.00025
Fr9 -0.00016 -0.00057 0.00033
Fr10 0.00000 0.00005 0.00032

Fr5 moved by -0.01500 0.00000 -0.00009; energy -174857.644051
Hg1 0.00003 -0.00048 -0.00017
Hg2 0.00009 0.00044 0.00005
Fr1 -0.00001 0.00007 -0.00010
Fr2 0.00011 0.00026 0.00013
Fr3 -0.00002 0.00006 -0.00011
Fr4 -0.00034 0.00001 0.00012
Fr5 0.00042 -0.00007 -0.00014
Fr6 -0.00044 -0.00037 0.00016
Fr7 0.00009 0.00011 -0.00031
Fr8 0.00023 0.00050 -0.00025
Fr9 -0.00016 -0.00057 0.00033
Fr10 -0.00001 0.00005 0.00032

Fr5 moved by 0.00748 0.01300 0.00017; energy -174857.644046
Hg1 0.00003 -0.00048 -0.00017
Hg2 0.00010 0.00045 0.00004
Fr1 -0.00001 0.00007 -0.00010
Fr2 0.00012 0.00026 0.00012
Fr3 -0.00005 0.00005 -0.00011
Fr4 0.00004 0.00025 0.00010
Fr5 -0.00032 -0.00053 -0.00011
Fr6 -0.00009 -0.00015 0.00013
Fr7 0.00011 0.00012 -0.00030
Fr8 0.00023 0.00050 -0.00026
Fr9 -0.00016 -0.00057 0.00033
Fr10 -0.00001 0.00005 0.00032

Fr5 moved by -0.00748 -0.01300 -0.00017; energy -174857.644052
Hg1 0.00004 -0.00047 -0.00019
Hg2 0.00008 0.00043 0.00003
Fr1 -0.00001 0.00006 -0.00010
Fr2 0.00011 0.00025 0.00012
Fr3 -0.00003 0.00008 -0.00011
Fr4 -0.00022 -0.00020 0.00011
Fr5 0.00020 0.00034 -0.00013
Fr6 -0.00034 -0.00057 0.00015
Fr7 0.00010 0.00010 -0.00030
Fr8 0.00023 0.00050 -0.00025
Fr9 -0.00016 -0.00057 0.00033
Fr10 -0.00001 0.00005 0.00031

Fr5 moved by 0.00093 0.00042 0.01497; energy -174857.644009
Hg1 0.00003 -0.00048 -0.00017
Hg2 0.00010 0.00044 0.00002
Fr1 -0.00001 0.00006 -0.00009
Fr2 0.00011 0.00026 0.00015
Fr3 -0.00004 0.00007 -0.00037
Fr4 -0.00010 0.00000 0.00283
Fr5 -0.00003 -0.00007 -0.00508
Fr6 -0.00023 -0.00038 0.00288
Fr7 0.00011 0.00011 -0.00056
Fr8 0.00023 0.00050 -0.00028
Fr9 -0.00016 -0.00057 0.00032
Fr10 -0.00001 0.00005 0.00032

Fr5 moved by -0.00093 -0.00042 -0.01497; energy -174857.644023
Hg1 0.00003 -0.00048 -0.00019
Hg2 0.00010 0.00044 0.00001
Fr1 -0.00001 0.00006 -0.00010
Fr2 0.00011 0.00026 0.00010
Fr3 -0.00004 0.00006 0.00015
Fr4 -0.00007 0.00004 -0.00259
Fr5 -0.00009 -0.00013 0.00484
Fr6 -0.00020 -0.00034 -0.00264
Fr7 0.00010 0.00010 -0.00004
Fr8 0.00024 0.00050 -0.00022
Fr9 -0.00016 -0.00057 0.00035
Fr10 -0.00001 0.00005 0.00032

Fr6 moved by 0.01500 0.00000 0.00009; energy -174857.644050
Hg1 0.00004 -0.00048 -0.00016
Hg2 0.00009 0.00044 0.00004
Fr1 -0.00001 0.00007 -0.00010
Fr2 0.00011 0.00026 0.00012
Fr3 -0.00003 0.00006 -0.00011
Fr4 -0.00009 0.00002 0.00010
Fr5 0.00017 -0.00009 -0.00012
Fr6 -0.00068 -0.00034 0.00018
Fr7 0.00033 0.00008 -0.00033
Fr8 0.00023 0.00050 -0.00025
Fr9 -0.00016 -0.00057 0.00033
Fr10 0.00000 0.00005 0.00032

Fr6 moved by -0.01500 0.00000 -0.00009; energy -174857.644049
Hg1 0.00003 -0.00047 -0.00013
Hg2 0.00010 0.00044 0.00004
Fr1 -0.00001 0.00006 -0.00010
Fr2 0.00012 0.00026 0.00012
Fr3 -0.00005 0.00006 -0.00011
Fr4 -0.00008 0.00002 0.00010
Fr5 -0.00029 -0.00011 -0.00010
Fr6 0.00025 -0.00037 0.00011
Fr7 -0.00013 0.00013 -0.00028
Fr8 0.00024 0.00050 -0.00026
Fr9 -0.00016 -0.00057 0.00034
Fr10 -0.00001 0.00005 0.00031

Fr6 moved by 0.00748 0.01300 0.00017; energy -174857.644047
Hg1 0.00003 -0.00047 -0.00021
Hg2 0.00009 0.00043 0.00003
Fr1 -0.00001 0.00007 -0.00010
Fr2 0.00011 0.00025 0.00012
Fr3 -0.00003 0.00007 -0.00011
Fr4 -0.00009 0.00002 0.00009
Fr5 0.00006 0.00011 -0.00012
Fr6 -0.00042 -0.00078 0.00017
Fr7 0.00019 0.00032 -0.00033
Fr8 0.00023 0.00050 -0.00025
Fr9 -0.00016 -0.00057 0.00033
Fr10 0.00000 0.00005 0.00032

Fr6 moved by -0.00748 -0.01300 -0.00017; energy -174857.644052
Hg1 0.00003 -0.00049 -0.00016
Hg2 0.00010 0.00045 0.00003
Fr1 -0.00001 0.00006 -0.00010
Fr2 0.00011 0.00026 0.00012
Fr3 -0.00004 0.00006 -0.00011
Fr4 -0.00009 0.00002 0.00010
Fr5 -0.00019 -0.00030 -0.00010
Fr6 0.00001 0.00006 0.00012
Fr7 0.00001 -0.00011 -0.00029
Fr8 0.00024 0.00050 -0.00026
Fr9 -0.00016 -0.00057 0.00034
Fr10 -0.00001 0.00005 0.00031

Fr6 moved by 0.00093 0.00042 0.01497; energy -174857.644054
Hg1 0.00003 -0.00048 -0.00017
Hg2 0.00010 0.00044 0.00006
Fr1 -0.00001 0.00007 -0.00010
Fr2 0.00011 0.00026 0.00012
Fr3 -0.00004 0.00006 -0.00009
Fr4 -0.00009 0.00002 -0.00017
Fr5 -0.00008 -0.00012 0.00267
Fr6 -0.00018 -0.00031 -0.00480
Fr7 0.00008 0.00008 0.00227
Fr8 0.00024 0.00050 -0.00046
Fr9 -0.00016 -0.00057 0.00035
Fr10 0.00000 0.00005 0.00029

Fr6 moved by -0.00093 -0.00042 -0.01497; energy -174857.643978
Hg1 0.00003 -0.00048 -0.00017
Hg2 0.00010 0.00044 0.00003
Fr1 -0.00001 0.00006 -0.00010
Fr2 0.00011 0.00026 0.00012
Fr3 -0.00004 0.00007 -0.00014
Fr4 -0.00009 0.00002 0.00036
Fr5 -0.00004 -0.00008 -0.00286
Fr6 -0.00025 -0.00040 0.00508
Fr7 0.00013 0.00014 -0.00292
Fr8 0.00023 0.00050 -0.00004
Fr9 -0.00016 -0.00057 0.00031
Fr10 -0.00001 0.00005 0.00034

Fr7 moved by 0.01500 0.00000 0.00009; energy -174857.644047
Hg1 0.00006 -0.00048 -0.00020
Hg2 0.00006 0.00044 0.00004
Fr1 -0.00001 0.00006 -0.00010
Fr2 0.00011 0.00026 0.00012
Fr3 -0.00004 0.00006 -0.00011
Fr4 -0.00009 0.00002 0.00010
Fr5 -0.00005 -0.00010 -0.00011
Fr6 0.00002 -0.00038 0.00013
Fr7 -0.00041 0.00012 -0.00026
Fr8 0.00051 0.00052 -0.00028
Fr9 -0.00015 -0.00057 0.00034
Fr10 -0.00001 0.00005 0.00031

Fr7 moved by -0.01500 0.00000 -0.00009; energy -174857.644051
Hg1 0.00000 -0.00048 -0.00019
Hg2 0.00013 0.00044 0.00002
Fr1 -0.00001 0.00007 -0.00010
Fr2 0.00011 0.00026 0.00012
Fr3 -0.00004 0.00006 -0.00011
Fr4 -0.00008 0.00002 0.00010
Fr5 -0.00007 -0.00010 -0.00012
Fr6 -0.00045 -0.00033 0.00017
Fr7 0.00062 0.00009 -0.00034
Fr8 -0.00004 0.00049 -0.00023
Fr9 -0.00017 -0.00057 0.00033
Fr10 0.00000 0.00005 0.00032

Fr7 moved by 0.00748 0.01300 0.00017; energy -174857.644048
Hg1 0.00004 -0.00045 -0.00013
Hg2 0.00008 0.00041 0.00005
Fr1 -0.00001 0.00006 -0.00010
Fr2 0.00011 0.00026 0.00012
Fr3 -0.00004 0.00006 -0.00011
Fr4 -0.00009 0.00002 0.00010
Fr5 -0.00005 -0.00009 -0.00011
Fr6 -0.00012 -0.00014 0.00013
Fr7 -0.00015 -0.00035 -0.00027
Fr8 0.00038 0.00074 -0.00028
Fr9 -0.00016 -0.00056 0.00033
Fr10 -0.00001 0.00005 0.00032

Fr7 moved by -0.00748 -0.01300 -0.00017; energy -174857.644050
Hg1 0.00001 -0.00051 -0.00018
Hg2 0.00012 0.00048 0.00004
Fr1 -0.00001 0.00007 -0.00010
Fr2 0.00011 0.00026 0.00012
Fr3 -0.00004 0.00006 -0.00011
Fr4 -0.00009 0.00003 0.00009
Fr5 -0.00006 -0.00011 -0.00012
Fr6 -0.00030 -0.00058 0.00017
Fr7 0.00034 0.00057 -0.00034
Fr8 0.00009 0.00026 -0.00023
Fr9 -0.00017 -0.00058 0.00033
Fr10 0.00000 0.00005 0.00032

Fr7 moved by 0.00093 0.00042 0.01497; energy -174857.644012
Hg1 0.00003 -0.00047 -0.00055
Hg2 0.00010 0.00045 -0.00030
Fr1 -0.00001 0.00006 -0.00012
Fr2 0.00012 0.00026 0.00013
Fr3 -0.00004 0.00006 -0.00011
Fr4 -0.00009 0.00002 0.00012
Fr5 -0.00006 -0.00009 -0.00039
Fr6 -0.00024 -0.00039 0.00276
Fr7 0.00014 0.00015 -0.00478
Fr8 0.00021 0.00047 0.00259
Fr9 -0.00016 -0.00057 0.00032
Fr10 -0.00001 0.00005 0.00036

Fr7 moved by -0.00093 -0.00042 -0.01497; energy -174857.644027
Hg1 0.00002 -0.00049 0.00023
Hg2 0.00009 0.00044 0.00042
Fr1 -0.00001 0.00007 -0.00007
Fr2 0.00011 0.00026 0.00012
Fr3 -0.00004 0.00006 -0.00012
Fr4 -0.00009 0.00002 0.00007
Fr5 -0.00006 -0.00010 0.00015
Fr6 -0.00019 -0.00033 -0.00243
Fr7 0.00007 0.00006 0.00417
Fr8 0.00026 0.00053 -0.00314
Fr9 -0.00016 -0.00057 0.00035
Fr10 -0.00001 0.00005 0.00027

Fr8 moved by 0.01500 0.00000 0.00009; energy -174857.644008
Hg1 0.00497 -0.00053 -0.00021
Hg2 0.00505 0.00055 -0.00005
Fr1 -0.00001 0.00006 -0.00010
Fr2 0.00011 0.00026 0.00012
Fr3 -0.00004 0.00006 -0.00011
Fr4 -0.00009 0.00002 0.00010
Fr5 -0.00006 -0.00010 -0.00012
Fr6 -0.00022 -0.00036 0.00015
Fr7 0.00038 0.00012 -0.00033
Fr8 -0.00935 0.00044 -0.00009
Fr9 -0.00076 -0.00058 0.00031
Fr10 0.00001 0.00005 0.00032

Fr8 moved by -0.01500 0.00000 -0.00009; energy -174857.643954
Hg1 -0.00490 -0.00054 -0.00029
Hg2 -0.00487 0.00044 0.00000
Fr1 -0.00001 0.00007 -0.00010
Fr2 0.00011 0.00026 0.00012
Fr3 -0.00004 0.00006 -0.00011
Fr4 -0.00009 0.00002 0.00010
Fr5 -0.00006 -0.00010 -0.00012
Fr6 -0.00021 -0.00036 0.00014
Fr7 -0.00017 0.00009 -0.00028
Fr8 0.00981 0.00057 -0.00013
Fr9 0.00044 -0.00056 0.00037
Fr10 -0.00002 0.00005 0.00032

Fr8 moved by 0.00748 0.01300 0.00017; energy -174857.644012
Hg1 0.00245 0.00379 -0.00013
Hg2 0.00266 0.00467 -0.00002
Fr1 -0.00001 0.00007 -0.00010
Fr2 0.00011 0.00026 0.00012
Fr3 -0.00004 0.00006 -0.00011
Fr4 -0.00009 0.00002 0.00010
Fr5 -0.00006 -0.00010 -0.00012
Fr6 -0.00022 -0.00036 0.00015
Fr7 0.00025 0.00035 -0.00032
Fr8 -0.00460 -0.00773 -0.00016
Fr9 -0.00047 -0.00109 0.00031
Fr10 0.00000 0.00006 0.00031

Fr8 moved by -0.00748 -0.01300 -0.00017; energy -174857.643950
Hg1 -0.00249 -0.00469 -0.00035
Hg2 -0.00237 -0.00384 -0.00004
Fr1 -0.00001 0.00006 -0.00010
Fr2 0.00011 0.00026 0.00013
Fr3 -0.00004 0.00007 -0.00011
Fr4 -0.00009 0.00002 0.00010
Fr5 -0.00006 -0.00010 -0.00012
Fr6 -0.00021 -0.00036 0.00014
Fr7 -0.00005 -0.00013 -0.00028
Fr8 0.00507 0.00872 -0.00006
Fr9 0.00015 -0.00006 0.00037
Fr10 -0.00001 0.00004 0.00032

Fr8 moved by 0.00093 0.00042 0.01497; energy -174857.643935
Hg1 0.00036 -0.00030 0.00637
Hg2 0.00031 0.00049 0.00659
Fr1 -0.00001 0.00007 -0.00008
Fr2 0.00011 0.00025 0.00011
Fr3 -0.00004 0.00006 -0.00011
Fr4 -0.00009 0.00002 0.00012
Fr5 -0.00006 -0.00010 -0.00015
Fr6 -0.00021 -0.00036 -0.00006
Fr7 0.00008 0.00008 0.00259
Fr8 -0.00020 0.00037 -0.01985
Fr9 -0.00025 -0.00065 0.00419
Fr10 -0.00001 0.00005 0.00030

Fr8 moved by -0.00093 -0.00042 -0.01497; energy -174857.643875
Hg1 -0.00034 -0.00067 -0.00689
Hg2 -0.00012 0.00039 -0.00667
Fr1 -0.00001 0.00006 -0.00012
Fr2 0.00012 0.00026 0.00014
Fr3 -0.00004 0.00006 -0.00011
Fr4 -0.00009 0.00002 0.00007
Fr5 -0.00006 -0.00010 -0.00009
Fr6 -0.00022 -0.00036 0.00034
Fr7 0.00013 0.00014 -0.00314
Fr8 0.00071 0.00065 0.01966
Fr9 -0.00007 -0.00050 -0.00359
Fr10 -0.00001 0.00005 0.00033

Fr9 moved by 0.01500 0.00000 0.00009; energy -174857.643955
Hg1 0.00497 -0.00049 -0.00010
Hg2 0.00503 0.00051 0.00017
Fr1 -0.00001 0.00007 -0.00010
Fr2 0.00011 0.00026 0.00012
Fr3 -0.00004 0.00006 -0.00011
Fr4 -0.00009 0.00002 0.00010
Fr5 -0.00006 -0.00010 -0.00012
Fr6 -0.00021 -0.00036 0.00015
Fr7 0.00011 0.00011 -0.00030
Fr8 -0.00037 0.00049 -0.00029
Fr9 -0.00972 -0.00064 0.00020
Fr10 0.00026 0.00006 0.00030

Fr9 moved by -0.01500 0.00000 -0.00009; energy -174857.644007
Hg1 -0.00492 -0.00059 -0.00008
Hg2 -0.00483 0.00049 0.00008
Fr1 -0.00001 0.00006 -0.00009
Fr2 0.00011 0.00026 0.00013
Fr3 -0.00004 0.00006 -0.00011
Fr4 -0.00009 0.00002 0.00010
Fr5 -0.00006 -0.00010 -0.00012
Fr6 -0.00021 -0.00036 0.00014
Fr7 0.00009 0.00011 -0.00030
Fr8 0.00083 0.00051 -0.00023
Fr9 0.00940 -0.00051 0.00018
Fr10 -0.00027 0.00005 0.00033

Fr9 moved by 0.00748 0.01300 0.00017; energy -174857.643950
Hg1 0.00249 0.00379 -0.00009
Hg2 0.00262 0.00465 0.00022
Fr1 -0.00001 0.00007 -0.00010
Fr2 0.00011 0.00026 0.00012
Fr3 -0.00004 0.00006 -0.00011
Fr4 -0.00009 0.00002 0.00010
Fr5 -0.00006 -0.00010 -0.00012
Fr6 -0.00021 -0.00036 0.00014
Fr7 0.00011 0.00012 -0.00030
Fr8 -0.00007 -0.00001 -0.00029
Fr9 -0.00498 -0.00877 0.00015
Fr10 0.00014 0.00028 0.00030

Fr9 moved by -0.00748 -0.01300 -0.00017; energy -174857.644013
Hg1 -0.00254 -0.00470 -0.00013
Hg2 -0.00232 -0.00382 -0.00001
Fr1 -0.00001 0.00006 -0.00010
Fr2 0.00011 0.00026 0.00013
Fr3 -0.00004 0.00007 -0.00011
Fr4 -0.00009 0.00002 0.00010
Fr5 -0.00006 -0.00010 -0.00012
Fr6 -0.00021 -0.00036 0.00014
Fr7 0.00010 0.00010 -0.00030
Fr8 0.00054 0.00101 -0.00023
Fr9 0.00466 0.00763 0.00024
Fr10 -0.00014 -0.00018 0.00033

Fr9 moved by 0.00093 0.00042 0.01497; energy -174857.643873
Hg1 0.00025 -0.00042 0.00647
Hg2 0.00046 0.00063 0.00673
Fr1 -0.00001 0.00007 -0.00030
Fr2 0.00012 0.00026 0.00009
Fr3 -0.00004 0.00006 -0.00009
Fr4 -0.00009 0.00002 0.00010
Fr5 -0.00006 -0.00010 -0.00014
Fr6 -0.00022 -0.00036 0.00017
Fr7 0.00011 0.00011 -0.00031
Fr8 0.00014 0.00043 0.00368
Fr9 -0.00064 -0.00072 -0.01955
Fr10 -0.00002 0.00002 0.00313

Fr9 moved by -0.00093 -0.00042 -0.01497; energy -174857.643937
Hg1 -0.00019 -0.00054 -0.00671
Hg2 -0.00023 0.00027 -0.00652
Fr1 -0.00001 0.00006 0.00011
Fr2 0.00011 0.00025 0.00015
Fr3 -0.00004 0.00006 -0.00014
Fr4 -0.00009 0.00002 0.00010
Fr5 -0.00006 -0.00010 -0.00010
Fr6 -0.00021 -0.00036 0.00012
Fr7 0.00010 0.00011 -0.00029
Fr8 0.00032 0.00057 -0.00411
Fr9 0.00028 -0.00045 0.01991
Fr10 0.00001 0.00008 -0.00256

Fr10 moved by 0.01500 0.00000 0.00009; energy -174857.644048
Hg1 -0.00003 -0.00048 -0.00014
Hg2 0.00014 0.00045 0.00003
Fr1 0.00022 0.00008 -0.00011
Fr2 0.00011 0.00026 0.00012
Fr3 -0.00003 0.00006 -0.00011
Fr4 -0.00009 0.00002 0.00010
Fr5 -0.00006 -0.00010 -0.00012
Fr6 -0.00021 -0.00036 0.00015
Fr7 0.00010 0.00011 -0.00031
Fr8 0.00025 0.00050 -0.00026
Fr9 0.00011 -0.00057 0.00032
Fr10 -0.00051 0.00003 0.00034

Fr10 moved by -0.01500 0.00000 -0.00009; energy -174857.644050
Hg1 0.00008 -0.00048 -0.00018
Hg2 0.00006 0.00044 0.00004
Fr1 -0.00024 0.00006 -0.00009
Fr2 0.00011 0.00026 0.00012
Fr3 -0.00005 0.00006 -0.00011
Fr4 -0.00009 0.00002 0.00010
Fr5 -0.00006 -0.00010 -0.00012
Fr6 -0.00021 -0.00036 0.00014
Fr7 0.00010 0.00011 -0.00030
Fr8 0.00022 0.00050 -0.00025
Fr9 -0.00043 -0.00058 0.00035
Fr10 0.00050 0.00007 0.00029

Fr10 moved by 0.00748 0.01300 0.00017; energy -174857.644049
Hg1 0.00000 -0.00053 -0.00017
Hg2 0.00012 0.00048 0.00003
Fr1 0.00012 0.00026 -0.00011
Fr2 0.00011 0.00026 0.00012
Fr3 -0.00004 0.00007 -0.00011
Fr4 -0.00009 0.00002 0.00011
Fr5 -0.00006 -0.00010 -0.00012
Fr6 -0.00021 -0.00036 0.00014
Fr7 0.00010 0.00011 -0.00031
Fr8 0.00024 0.00051 -0.00025
Fr9 -0.00002 -0.00034 0.00032
Fr10 -0.00027 -0.00037 0.00034

Fr10 moved by -0.00748 -0.01300 -0.00017; energy -174857.644049
Hg1 0.00005 -0.00043 -0.00018
Hg2 0.00008 0.00041 0.00003
Fr1 -0.00013 -0.00013 -0.00009
Fr2 0.00011 0.00026 0.00012
Fr3 -0.00004 0.00006 -0.00011
Fr4 -0.00009 0.00002 0.00010
Fr5 -0.00006 -0.00010 -0.00012
Fr6 -0.00021 -0.00036 0.00014
Fr7 0.00010 0.00011 -0.00030
Fr8 0.00023 0.00049 -0.00025
Fr9 -0.00031 -0.00080 0.00035
Fr10 0.00026 0.00048 0.00029

Fr10 moved by 0.00093 0.00042 0.01497; energy -174857.644030
Hg1 0.00003 -0.00047 -0.00050
Hg2 0.00011 0.00044 -0.00032
Fr1 -0.00002 0.00004 0.00247
Fr2 0.00012 0.00026 -0.00014
Fr3 -0.00004 0.00006 -0.00009
Fr4 -0.00009 0.00002 0.00010
Fr5 -0.00006 -0.00010 -0.00012
Fr6 -0.00021 -0.00036 0.00012
Fr7 0.00010 0.00011 -0.00026
Fr8 0.00023 0.00050 -0.00026
Fr9 -0.00018 -0.00060 0.00320
Fr10 0.00002 0.00010 -0.00413

Fr10 moved by -0.00093 -0.00042 -0.01497; energy -174857.644009
Hg1 0.00003 -0.00048 0.00019
Hg2 0.00009 0.00043 0.00044
Fr1 0.00000 0.00009 -0.00271
Fr2 0.00011 0.00025 0.00039
Fr3 -0.00004 0.00007 -0.00012
Fr4 -0.00009 0.00002 0.00009
Fr5 -0.00006 -0.00010 -0.00012
Fr6 -0.00022 -0.00036 0.00017
Fr7 0.00010 0.00011 -0.00035
Fr8 0.00023 0.00050 -0.00024
Fr9 -0.00014 -0.00054 -0.00249
Fr10 -0.00003 0.00001 0.00477
```

The force constants are Φ(iα, jβ) = −ΔF(jβ)/Δu(iα), with the forces at rest taken off. In the first cell the force on Hg1 changes by -0.02822 eV/Å along its shift, so its spring that way is 0.02822/0.015 = 1.881 eV/Å² from this one sense. The two senses are averaged, and symmetry supplies the other atoms.

An exact Φ is symmetric, and each row sums to zero over the atoms, since moving the whole crystal costs nothing. The raw one is asymmetric by 0.00034 eV/Å² in root mean square and 0.0041 at most, and its sums miss zero by up to 0.0047. Both faults were taken out. That repair, weighted by the masses and applied to a mode's eigenvector, measures the mode's noise, which is taken as no less than the root-mean-square asymmetry divided by the mode's mean mass, weighted by the squared displacements. For the lowest mode its size is 1.98e-06 eV/Å²/amu, which is worth 521.47 × √1.98e-06 = 0.7 cm⁻¹. A mode whose frequency is under its own noise can't be told from zero.

Each site's own block of Φ gives the springs that hold it when all other atoms stand still, and the frequencies at which it would rattle alone:

| Site | Atoms | Principal springs (eV/Å²) | Lone frequencies (cm⁻¹) |
| --- | --- | --- | --- |
| Hg1 | 1 | 1.25 1.87 1.88 | 41 50 51 |
| Hg2 | 1 | 1.25 1.87 1.88 | 41 50 51 |
| Fr1 | 1 | 0.03 0.03 0.33 | 6 6 20 |
| Fr2 | 1 | 0.03 0.03 0.33 | 6 6 20 |
| Fr3 | 1 | 0.03 0.03 0.33 | 6 6 20 |
| Fr4 | 1 | 0.03 0.03 0.33 | 6 6 20 |
| Fr5 | 1 | 0.03 0.03 0.33 | 6 6 20 |
| Fr6 | 1 | 0.03 0.03 0.33 | 6 6 20 |
| Fr7 | 1 | 0.03 0.04 0.30 | 6 7 19 |
| Fr8 | 1 | 0.63 0.64 1.32 | 28 28 40 |
| Fr9 | 1 | 0.63 0.64 1.32 | 28 28 40 |
| Fr10 | 1 | 0.03 0.03 0.30 | 6 6 19 |

### The modes

Where an element has no stable isotope, one isotope's mass is used: Fr-223. Dividing Φ by the square roots of the two masses gives the dynamical matrix, whose eigenvalues are the squared frequencies. Three are the crystal's rigid translations, which leaves 33 optical modes. The matrix was first split by the point group's representations, so that each mode has a label however close two frequencies lie. By symmetry the optical modes are 33A, allowed in both Raman and infrared spectra.

For the highest mode the eigenvalue is 0.0155 eV/Å²/amu, and 521.47 × √0.0155 = 65.0 cm⁻¹. The number of atoms that take part is the inverse of the sum of the squares of their shares of the kinetic energy.

| Mode | cm⁻¹ | THz | Symmetry | Allowed in | Atoms taking part | Kinetic energy and motion |
| --- | --- | --- | --- | --- | --- | --- |
| 1 | 2.4 | 0.07 | A | Raman and infrared | 8.2 | Fr 81%, Hg 19% |
| 2 | 2.5 | 0.07 | A | Raman and infrared | 8.1 | Fr 80%, Hg 20% |
| 3 | 3.0 | 0.09 | A | Raman and infrared | 6.1 | Fr 100% |
| 4 | 3.1 | 0.09 | A | Raman and infrared | 5.9 | Fr 100% |
| 5 | 4.8 | 0.14 | A | Raman and infrared | 7.4 | Fr 91% |
| 6 | 4.9 | 0.15 | A | Raman and infrared | 7.0 | Fr 92% |
| 7 | 5.7 | 0.17 | A | Raman and infrared | 6.3 | Fr 100% |
| 8 | 5.8 | 0.17 | A | Raman and infrared | 6.2 | Fr 100% |
| 9 | 6.5 | 0.19 | A | Raman and infrared | 8.5 | Fr 77%, Hg 23% |
| 10 | 6.9 | 0.21 | A | Raman and infrared | 5.4 | Fr 97% |
| 11 | 7.1 | 0.21 | A | Raman and infrared | 6.1 | Fr 96% |
| 12 | 7.6 | 0.23 | A | Raman and infrared | 5.8 | Fr 100% |
| 13 | 7.7 | 0.23 | A | Raman and infrared | 6.0 | Fr 100% |
| 14 | 8.2 | 0.25 | A | Raman and infrared | 6.2 | Fr 100% |
| 15 | 8.2 | 0.25 | A | Raman and infrared | 6.0 | Fr 99% |
| 16 | 8.5 | 0.25 | A | Raman and infrared | 5.8 | Fr 99% |
| 17 | 8.7 | 0.26 | A | Raman and infrared | 6.5 | Fr 100% |
| 18 | 8.9 | 0.27 | A | Raman and infrared | 5.1 | Fr 100% |
| 19 | 13.6 | 0.41 | A | Raman and infrared | 8.0 | Fr 89% |
| 20 | 16.4 | 0.49 | A | Raman and infrared | 5.7 | Fr 100% |
| 21 | 20.7 | 0.62 | A | Raman and infrared | 6.6 | Fr 96% |
| 22 | 24.0 | 0.72 | A | Raman and infrared | 6.0 | Fr 100% |
| 23 | 26.8 | 0.80 | A | Raman and infrared | 2.0 | Fr 100% |
| 24 | 27.0 | 0.81 | A | Raman and infrared | 2.0 | Fr 100% |
| 25 | 27.2 | 0.82 | A | Raman and infrared | 6.0 | Fr 99% |
| 26 | 29.1 | 0.87 | A | Raman and infrared | 5.8 | Fr 100% |
| 27 | 41.0 | 1.23 | A | Raman and infrared | 4.0 | Hg 52%, Fr 48% |
| 28 | 41.4 | 1.24 | A | Raman and infrared | 4.0 | Hg 52%, Fr 48% |
| 29 | 44.3 | 1.33 | A | Raman and infrared | 2.1 | Fr 100% |
| 30 | 47.6 | 1.43 | A | Raman and infrared | 2.0 | Hg 100% |
| 31 | 48.7 | 1.46 | A | Raman and infrared | 4.1 | Fr 55%, Hg 45% |
| 32 | 64.7 | 1.94 | A | Raman and infrared | 2.0 | Hg 100% |
| 33 | 65.0 | 1.95 | A | Raman and infrared | 2.0 | Hg 100% |

The eigenvectors of the lowest and highest modes follow, weighted by mass and of unit length, with one partner of any degenerate set:

| Atom | 2 cm⁻¹ (A) | 2 cm⁻¹ (A) | 3 cm⁻¹ (A) | 65 cm⁻¹ (A) | 65 cm⁻¹ (A) |
| --- | --- | --- | --- | --- | --- |
| Hg1 | -0.303 -0.071 -0.007 | 0.075 -0.309 -0.004 | -0.002 -0.011 0.001 | 0.515 0.484 0.013 | 0.484 -0.515 -0.001 |
| Hg2 | -0.303 -0.071 -0.007 | 0.075 -0.309 -0.004 | -0.001 -0.012 0.001 | -0.515 -0.484 -0.012 | -0.484 0.515 0.001 |
| Fr1 | 0.040 -0.004 0.002 | -0.040 0.092 0.001 | 0.319 -0.339 0.000 | 0.000 0.000 0.000 | 0.000 0.000 0.000 |
| Fr2 | 0.265 0.063 0.007 | -0.072 0.283 0.003 | 0.286 -0.288 0.001 | 0.000 0.000 0.000 | 0.000 0.000 0.000 |
| Fr3 | 0.397 0.092 0.009 | -0.102 0.405 0.004 | 0.117 -0.100 0.001 | 0.000 0.000 0.000 | 0.000 0.000 0.000 |
| Fr4 | 0.425 0.098 0.009 | -0.100 0.415 0.004 | -0.117 0.146 -0.001 | 0.000 0.000 0.000 | 0.000 0.000 0.000 |
| Fr5 | 0.299 0.078 0.006 | -0.054 0.271 0.004 | -0.282 0.309 -0.001 | 0.000 0.000 0.000 | 0.000 0.000 0.000 |
| Fr6 | 0.101 0.041 0.002 | 0.009 0.058 0.002 | -0.311 0.327 -0.002 | 0.000 0.000 0.000 | 0.000 0.000 0.000 |
| Fr7 | -0.151 -0.040 -0.004 | 0.036 -0.151 -0.001 | -0.206 0.218 -0.001 | -0.001 -0.001 0.000 | -0.001 0.001 0.000 |
| Fr8 | -0.317 -0.074 -0.007 | 0.079 -0.323 -0.004 | -0.007 -0.006 0.001 | 0.001 0.000 -0.005 | 0.000 0.001 0.000 |
| Fr9 | -0.318 -0.075 -0.007 | 0.078 -0.323 -0.004 | 0.004 -0.018 0.001 | -0.001 0.000 0.005 | 0.000 -0.001 0.000 |
| Fr10 | -0.166 -0.046 -0.003 | 0.025 -0.142 -0.001 | 0.199 -0.225 0.000 | 0.001 0.001 0.000 | 0.001 -0.001 0.000 |

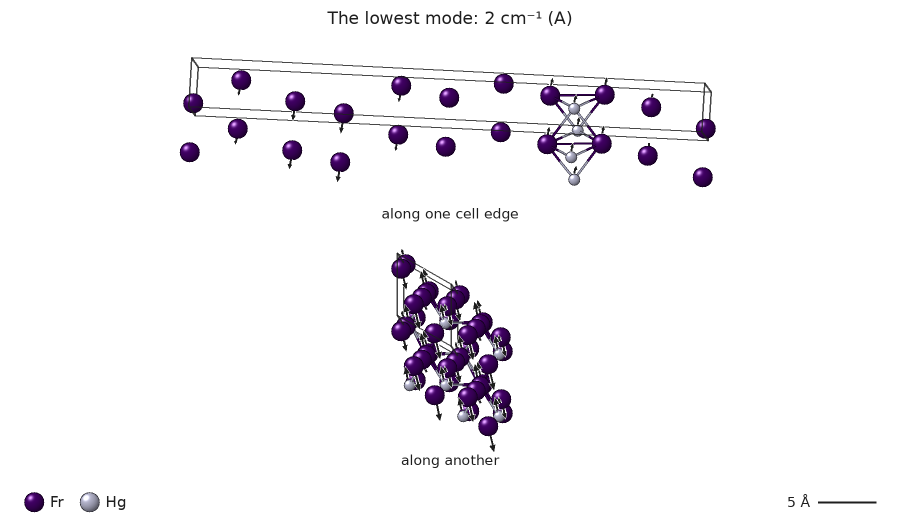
The lowest mode of polymorph S142 of Fr5Hg, at 2 cm⁻¹ (A). Its kinetic energy and motion: Fr 81%, Hg 19%. The arrows give the atoms' displacements, much enlarged and seen along two edges of the cell. Those under 15% of the largest are left out.

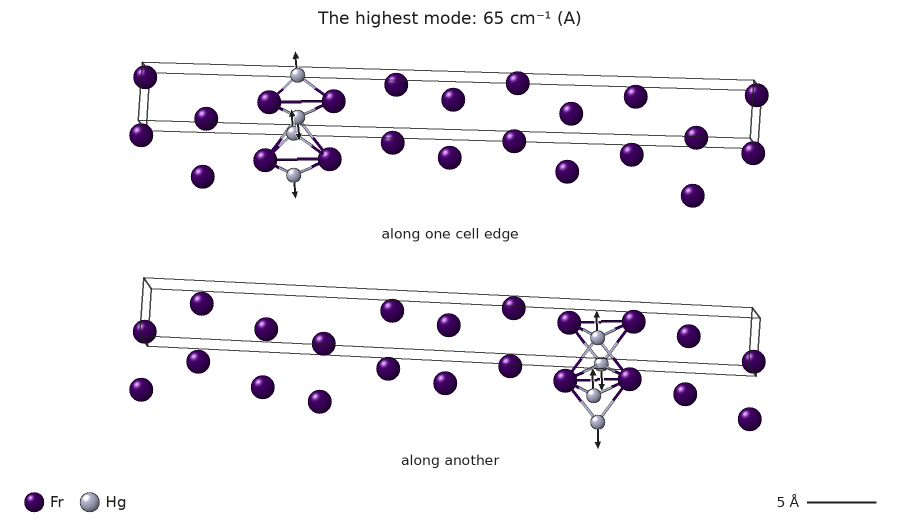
The highest mode of polymorph S142 of Fr5Hg, at 65 cm⁻¹ (A). Its kinetic energy and motion: Hg 100%. The arrows give the atoms' displacements, much enlarged and seen along two edges of the cell. Those under 15% of the largest are left out.

### Convergence and error bars

To test the settings, a mode was frozen in, by 0.03 Å for the atom that moves most, in both senses. The table has its normal coordinate Q in Å √amu, and the returned forces projected on it, in eV/(Å √amu). The frequency is 521.47 times the root of (F₋ − F₊)/2Q.

| Mode | k-mesh | Cutoff (eV) | Q | F₊ | F₋ | cm⁻¹ |
| --- | --- | --- | --- | --- | --- | --- |
| 2 cm⁻¹ (A) | 8×8×1 | 500 | 1.02704 | -0.000013 | 0.000031 | 2.41 |
| 2 cm⁻¹ (A) | 11×11×2 | 500 | 1.02704 | -0.000013 | 0.000033 | 2.46 |
| 2 cm⁻¹ (A) | 8×8×1 | 650 | 1.02704 | -0.000013 | 0.000031 | 2.41 |
| 65 cm⁻¹ (A) | 8×8×1 | 500 | 0.60088 | -0.009798 | 0.009003 | 65.22 |
| 65 cm⁻¹ (A) | 11×11×2 | 500 | 0.60088 | -0.009951 | 0.008891 | 65.30 |
| 65 cm⁻¹ (A) | 8×8×1 | 650 | 0.60088 | -0.009787 | 0.008990 | 65.18 |

So the mode at 2 cm⁻¹ (A) moves by 0.04 for the finer mesh, 0.00 for the higher cutoff, 0.00 for freezing the mode in place of single atoms and 0.11 for the noise in the force constants, which add in quadrature to ±0.2 cm⁻¹.

So the mode at 65 cm⁻¹ (A) moves by 0.07 for the finer mesh, 0.04 for the higher cutoff, 0.23 for freezing the mode in place of single atoms and 0.01 for the noise in the force constants, which add in quadrature to ±0.3 cm⁻¹.

The error bars are numerical, and rounded up. They leave out the functional's own error, which is usually the larger, and all effects of temperature.

### Against the learned potential

The search kept no frequencies for this cell, so they can't be compared.


```
Our DFT code, r²SCAN+rVV10, a relaxation of the cell and the atoms: 12 atoms (P1 at rest), 8×8×1 k-points, 500 eV, 108 s on one NVIDIA H100 GPU
Our DFT code, r²SCAN+rVV10, the forces and stress at rest: 12 atoms (P1 at rest), 8×8×1 k-points, 500 eV, 31 s on one NVIDIA H100 GPU
Our DFT code, r²SCAN+rVV10, the forces of a displaced cell: 12 atoms (P1 at rest), 8×8×1 k-points, 500 eV, 29 s (median of 72 runs) on one NVIDIA H100 GPU
Our DFT code, r²SCAN+rVV10, the forces of a frozen mode: 12 atoms (P1 at rest), 8×8×1 k-points, 500 eV, 30 s (median of 4 runs) on one NVIDIA H100 GPU
Our DFT code, r²SCAN+rVV10, the forces of a frozen mode: 12 atoms (P1 at rest), 11×11×2 k-points, 500 eV, 65 s (median of 4 runs) on one NVIDIA H100 GPU
Our DFT code, r²SCAN+rVV10, the forces of a frozen mode: 12 atoms (P1 at rest), 8×8×1 k-points, 650 eV, 45 s (median of 4 runs) on one NVIDIA H100 GPU
```

### Limits

Only Γ was calculated, so these modes say nothing of distortions that enlarge the cell. They are harmonic, at 0 K.

## Thermal conductivity of the lattice of polymorph S142

The potential here is PET-MAD (pet-mad-s v1.6.0), an open one that learned r²SCAN and covers these elements. It has no spin–orbit coupling, and no bar covers that. Fr is given a mass of 223.02, and the heat and damage of radioactive decay are left out.

Phonons carry heat in two ways. Each mode travels as a particle until it is scattered, which gives κ = Σ c·v·v·τ/V from its heat capacity c, group velocity v and lifetime τ. Where branches lie closer together than their widths, heat also passes between them like a wave. That second part, the coherence, comes from the terms of the Green–Kubo formula that join two different branches at one wave vector, each weighted by a Lorentzian of their difference in frequency with the sum of their widths. It is negligible in simple crystals, but its share grows with temperature, and it can dominate in large or soft cells. Both need the modes' widths, and so the cubic part of the energy.

### Polymorph S142

The structure (12 atoms in the primitive cell) is at rest in the potential, and its harmonic constants come from a supercell of 144 atoms.

#### How anharmonic it is

Six supercells were drawn at each temperature from the harmonic phonons' own distribution of displacements, with zero-point motion and without modes under 0.3 THz. The measure is the rms of the force that the harmonic constants miss, over the rms of the whole force. Perturbation theory is taken here to be rough where that passes 0.4.

| T (K) | All atoms | Hg | Fr |
| --- | --- | --- | --- |
| 100 | 0.617 | 0.372 | 0.689 |
| 300 | 0.879 | 0.835 | 0.987 |
| 600 | 0.910 | 0.904 | 0.941 |

#### Third-order force constants

Each atom of the primitive cell was moved by ±0.03 Å along each axis, together with each atom within 6.93 Å of it, in a supercell of 108 atoms. That took 7,272 supercells. From the force F on a third atom, Φ = −[F(+,+) − F(+,−) − F(−,+) + F(−,−)]/(4h²), where h is the step. The constants were kept for the 2,184 ordered sets of three atoms, the first in the primitive cell, that all lie within that range of one another. They should not depend on the order of the three, and averaging over the orders changed them by 1.95%. They should also sum to zero over any one atom, since moving the whole crystal costs nothing. The cut-off breaks that rule slightly, and restoring it changed them by 8.90%.

#### Widths

A mode decays into two others, or merges with one, at a rate given by the golden rule, and its width is that rate over 2π. The sum runs over a mesh of 1200 wave vectors, of which 602 are distinct, with tetrahedra for the conservation of energy. Natural isotopes add a width that doesn't depend on temperature. Widths here are full widths in THz, and a lifetime is τ = 1/(2π × width). These are the optical modes at Γ. The rule fails for a mode that is wider than its frequency, and overstates the isotopes' width in a flat branch.

| Mode | THz | Width at 100 K | 300 K | 600 K | From isotopes | Lifetime at 300 K (ps) |
| --- | --- | --- | --- | --- | --- | --- |
| 4 | 0.20 | 0.0215 | 0.0651 | 0.1303 | 0.0000 | 2.44 |
| 5 | 0.24 | 0.0542 | 0.1641 | overdamped | 0.0000 | 0.970 |
| 6 | 0.26 | 0.0164 | 0.0497 | 0.0996 | 0.0000 | 3.20 |
| 7 | 0.29 | 0.0456 | 0.1385 | 0.2774 | 0.0000 | 1.15 |
| 8 | 0.34 | 0.0727 | 0.2207 | overdamped | 0.0000 | 0.721 |
| 9 | 0.41 | 0.0913 | 0.2766 | overdamped | 0.0000 | 0.575 |
| 10 | 0.43 | 0.0604 | 0.1832 | 0.3669 | 0.0000 | 0.869 |
| 11 | 0.47 | 0.0651 | 0.1985 | 0.3976 | 0.0000 | 0.802 |
| 12 | 0.49 | 0.0981 | 0.2986 | overdamped | 0.0000 | 0.533 |
| 13 | 0.59 | 0.0708 | 0.2149 | 0.4304 | 0.0000 | 0.740 |
| 14 | 0.62 | 0.0931 | 0.2826 | 0.5659 | 0.0000 | 0.563 |
| 15 | 0.65 | 0.0723 | 0.2201 | 0.4407 | 0.0000 | 0.723 |
| 16 | 0.66 | 0.1494 | 0.4532 | overdamped | 0.0000 | 0.351 |
| 17 | 0.71 | 0.0534 | 0.1622 | 0.3248 | 0.0000 | 0.981 |
| 18 | 0.74 | 0.2395 | 0.7278 | overdamped | 0.0000 | 0.219 |
| 19 | 0.81 | 0.0911 | 0.2762 | 0.5529 | 0.0000 | 0.576 |
| 20 | 0.84 | 0.0747 | 0.2271 | 0.4549 | 0.0000 | 0.701 |
| 21 | 0.88 | 0.2325 | 0.7011 | overdamped | 0.0000 | 0.227 |
| 22 | 0.94 | 0.3688 | overdamped | overdamped | 0.0000 | overdamped |
| 23 | 0.97 | 0.2250 | 0.6784 | overdamped | 0.0000 | 0.235 |
| 24 | 0.98 | 0.1461 | 0.4433 | 0.8875 | 0.0000 | 0.359 |
| 25 | 1.11 | 0.2679 | 0.8059 | overdamped | 0.0001 | 0.197 |
| 26 | 1.12 | 0.3180 | 0.9607 | overdamped | 0.0000 | 0.166 |
| 27 | 1.19 | 0.0880 | 0.2658 | 0.5320 | 0.0000 | 0.599 |
| 28 | 1.20 | 0.1330 | 0.4010 | 0.8023 | 0.0000 | 0.397 |
| 29 | 1.27 | 0.0190 | 0.0568 | 0.1135 | 0.0001 | 2.80 |
| 30 | 1.30 | 0.4405 | overdamped | overdamped | 0.0000 | overdamped |
| 31 | 1.34 | 0.2245 | 0.6702 | 1.3397 | 0.0002 | 0.237 |
| 32 | 1.49 | 0.3728 | 1.1148 | overdamped | 0.0000 | 0.143 |
| 33 | 1.62 | 0.4430 | 1.3192 | overdamped | 0.0000 | 0.121 |
| 34 | 1.98 | 0.2851 | 0.8437 | 1.6852 | 0.0000 | 0.189 |
| 35 | 2.06 | 0.3778 | 1.1161 | overdamped | 0.0000 | 0.143 |
| 36 | 2.19 | 0.5628 | 1.6601 | overdamped | 0.0000 | 0.0959 |

Over the whole mesh at 300 K, with the branches numbered by frequency and the means weighted by heat capacity:

| Branch | Mean THz | Heat capacity (kJ/(m³ K)) | Mean speed (km/s) | Mean width (THz) | Particle conductivity (mW/(m K)) |
| --- | --- | --- | --- | --- | --- |
| 1 | 0.25 | 10.4 | 0.328 | 0.1330 | 0.7 |
| 2 | 0.30 | 10.7 | 0.337 | 0.1477 | 0.7 |
| 3 | 0.34 | 10.9 | 0.343 | 0.1663 | 0.9 |
| 4 | 0.37 | 10.9 | 0.326 | 0.1719 | 0.7 |
| 5 | 0.40 | 10.9 | 0.335 | 0.1871 | 0.7 |
| 6 | 0.43 | 10.9 | 0.323 | 0.1994 | 0.5 |
| 7 | 0.46 | 10.9 | 0.334 | 0.2077 | 0.5 |
| 8 | 0.48 | 10.9 | 0.317 | 0.2346 | 0.4 |
| 9 | 0.52 | 10.9 | 0.326 | 0.2551 | 0.4 |
| 10 | 0.55 | 10.9 | 0.304 | 0.2911 | 0.2 |
| 11 | 0.59 | 10.9 | 0.310 | 0.3292 | 0.2 |
| 12 | 0.63 | 10.9 | 0.305 | 0.3648 | 0.2 |
| 13 | 0.66 | 10.9 | 0.285 | 0.3801 | 0.2 |
| 14 | 0.69 | 10.9 | 0.244 | 0.4214 | 0.1 |
| 15 | 0.72 | 10.9 | 0.247 | 0.4505 | 0.1 |
| 16 | 0.76 | 10.9 | 0.231 | 0.4880 | 0.1 |
| 17 | 0.79 | 10.9 | 0.231 | 0.5233 | 0.1 |
| 18 | 0.84 | 10.8 | 0.226 | 0.7528 | 0.1 |
| 19 | 0.88 | 10.8 | 0.193 | 0.5037 | 0.1 |
| 20 | 0.91 | 10.8 | 0.189 | 0.5155 | 0.1 |
| 21 | 0.95 | 10.8 | 0.198 | 0.5444 | 0.1 |
| 22 | 0.99 | 10.8 | 0.163 | 0.5871 | 0.0 |
| 23 | 1.04 | 10.8 | 0.244 | 0.5123 | 0.1 |
| 24 | 1.09 | 10.8 | 0.290 | 0.6813 | 0.1 |
| 25 | 1.14 | 10.8 | 0.298 | 0.6606 | 0.1 |
| 26 | 1.19 | 10.8 | 0.305 | 0.9188 | 0.1 |
| 27 | 1.25 | 10.8 | 0.230 | 0.8549 | 0.0 |
| 28 | 1.30 | 10.8 | 0.250 | 0.9509 | 0.0 |
| 29 | 1.36 | 10.8 | 0.266 | 1.0570 | 0.0 |
| 30 | 1.42 | 10.8 | 0.234 | 1.1494 | 0.0 |
| 31 | 1.48 | 10.8 | 0.302 | 1.3712 | 0.1 |
| 32 | 1.58 | 10.8 | 0.283 | 1.4877 | 0.0 |
| 33 | 1.68 | 10.8 | 0.204 | 1.0752 | 0.0 |
| 34 | 1.88 | 10.8 | 0.189 | 0.7084 | 0.0 |
| 35 | 1.97 | 10.8 | 0.120 | 1.3825 | 0.0 |
| 36 | 2.05 | 10.8 | 0.200 | 1.3427 | 0.0 |

The heat capacity comes to 0.390 MJ/(m³ K), and the last column to 0.00774 W/(m K). The mean mode moves at 0.26 km/s and has a width of 0.61 THz, against a mean spacing between branches of 2.19/36 = 0.061 THz. Weighted by the particle conductivity, the median speed is 0.53 km/s, the median lifetime 0.92 ps and the median mean free path 0.43 nm.

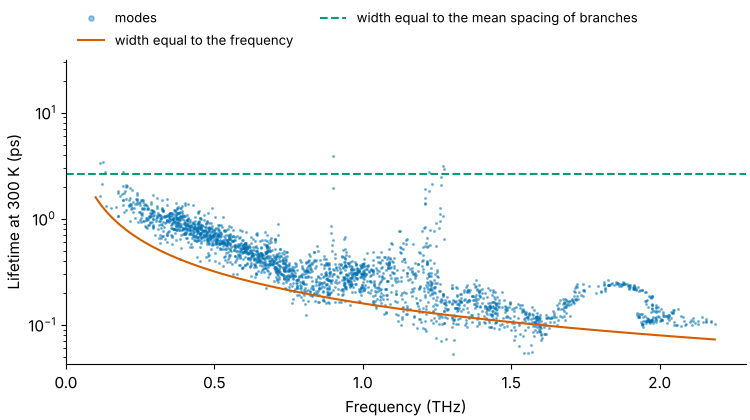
The lifetimes at 300 K of 2,500 modes of S142, picked at random from the mesh's distinct wave vectors. Modes below the dashed line overlap their neighbours, as do some above it where branches crowd. Below the solid line a mode would hardly oscillate, and 159 of those drawn lie there.

#### The conductivity

Conductivities are in W/(m K). x, y and z are the Cartesian axes in which the conventional cell's unit vectors are a = (1.000, −0.003, 0.014), b = (0.024, 1.000, −0.012), c = (0.013, −0.008, 1.000).

| T (K) | xx | yy | zz | yz | xz | xy | Mean as particles | Mean between branches | Mean in total | Width ÷ frequency, capped at 100%, mean by heat capacity |
| --- | --- | --- | --- | --- | --- | --- | --- | --- | --- | --- |
| 50 | 0.067 | 0.064 | 0.221 | −0.001 | −0.011 | −0.007 | 0.047 | 0.070 | 0.117 | 10.0% |
| 100 | 0.052 | 0.048 | 0.179 | 0.000 | −0.010 | −0.007 | 0.023 | 0.070 | 0.093 | 20.3% |
| 150 | 0.045 | 0.040 | 0.153 | 0.000 | −0.008 | −0.007 | 0.015 | 0.064 | 0.079 | 30.6% |
| 200 | 0.041 | 0.036 | 0.134 | 0.000 | −0.007 | −0.007 | 0.012 | 0.058 | 0.070 | 40.7% |
| 300 | 0.034 | 0.029 | 0.109 | 0.000 | −0.005 | −0.007 | 0.008 | 0.050 | 0.058 | 60.1% |
| 400 | 0.030 | 0.025 | 0.092 | 0.000 | −0.003 | −0.006 | 0.006 | 0.043 | 0.049 | 76.0% |
| 500 | 0.027 | 0.022 | 0.080 | 0.000 | −0.002 | −0.006 | 0.005 | 0.038 | 0.043 | 86.9% |
| 600 | 0.024 | 0.020 | 0.070 | −0.001 | −0.002 | −0.005 | 0.004 | 0.034 | 0.038 | 93.5% |
| 750 | 0.021 | 0.017 | 0.060 | −0.001 | −0.001 | −0.005 | 0.003 | 0.029 | 0.032 | 97.7% |
| 900 | 0.018 | 0.015 | 0.052 | −0.001 | −0.001 | −0.004 | 0.003 | 0.026 | 0.028 | 98.9% |

At 300 K the principal values are 0.0246, 0.0390 and 0.109, and the terms between branches give 87% of the mean. From 300 to 600 K the mean goes as T to the power −0.60, where particles with a classical heat capacity would give −1. The value at 50 K hangs on few modes, and is the least sure.

With the heat capacity C, the mean conductivity gives the diffusivity κ/C, which sets how fast a change of temperature spreads, and the effusivity √(κC), which sets how much heat a surface takes up.

| T (K) | κ (W/(m K)) | C (MJ/(m³ K)) | Diffusivity (mm²/s) | Effusivity (W √s/(m² K)) |
| --- | --- | --- | --- | --- |
| 100 | 0.0929 | 0.382 | 0.243 | 190 |
| 300 | 0.0575 | 0.390 | 0.148 | 150 |
| 600 | 0.0379 | 0.390 | 0.0972 | 120 |

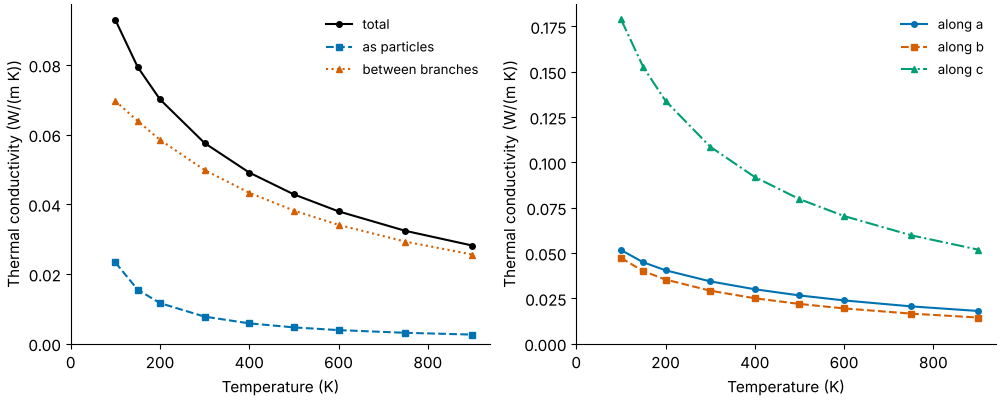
The lattice's thermal conductivity of S142, from the first run (on a mesh, with Lorentzian lines), as the mean over directions with its two parts (left), and in total along the conventional cell's axes (right).

#### Which phonons carry it

| Frequency (THz) | Particle conductivity at 300 K (mW/(m K)) |
| --- | --- |
| 0.00 to 0.11 | 0.0 |
| 0.11 to 0.22 | 1.6 |
| 0.22 to 0.33 | 1.6 |
| 0.33 to 0.44 | 1.4 |
| 0.44 to 0.55 | 1.0 |
| 0.55 to 0.66 | 0.6 |
| 0.66 to 0.77 | 0.4 |
| 0.77 to 0.88 | 0.2 |
| 0.88 to 0.99 | 0.2 |
| 0.99 to 1.09 | 0.2 |
| 1.09 to 1.20 | 0.2 |
| 1.20 to 1.31 | 0.1 |
| 1.31 to 1.42 | 0.1 |
| 1.42 to 1.53 | 0.1 |
| 1.53 to 1.64 | 0.1 |
| 1.64 to 1.75 | 0.0 |
| 1.75 to 1.86 | 0.0 |
| 1.86 to 1.97 | 0.0 |
| 1.97 to 2.08 | 0.0 |
| 2.08 to 2.19 | 0.0 |

| Mean free path up to (nm) | Share of the particle conductivity |
| --- | --- |
| 0.030 | 0.8% |
| 0.060 | 4.7% |
| 0.12 | 14.1% |
| 0.24 | 28.8% |
| 0.48 | 54.5% |
| 0.96 | 75.0% |
| 1.9 | 89.6% |
| 3.9 | 96.8% |

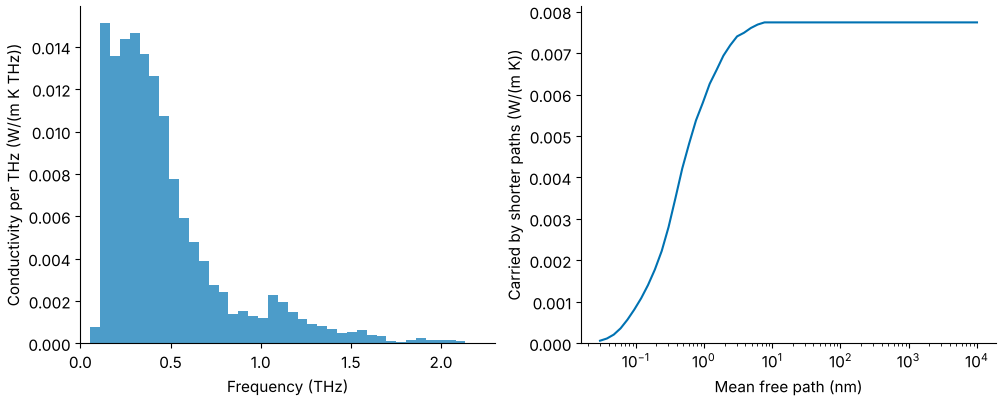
Which phonons of S142 carry the particle part of the conductivity at 300 K, by frequency (left) and accumulated over mean free path (right). Half of it comes from under 0.4 THz, and half from paths shorter than 0.43 nm.

Walls a distance L apart add a rate of about v/L to each mode. This is the mean conductivity with them, taking the terms between branches as unchanged, beside that of an isotopically pure crystal.

| T (K) | Large crystal | L = 10 nm | L = 30 nm | L = 100 nm | L = 1,000 nm | No isotopes |
| --- | --- | --- | --- | --- | --- | --- |
| 100 | 0.0929 | 0.0891 | 0.0913 | 0.0923 | 0.0928 | 0.0929 |
| 300 | 0.0575 | 0.0570 | 0.0573 | 0.0575 | 0.0575 | 0.0575 |
| 600 | 0.0379 | 0.0378 | 0.0379 | 0.0379 | 0.0379 | 0.0379 |

#### Convergence

At 300 K, as means over directions in W/(m K):

| Run | Wave vectors | Range of the constants (Å) | As particles | Between branches | Total |
| --- | --- | --- | --- | --- | --- |
| Main | 1200 | 6.93 | 0.008 | 0.050 | 0.058 |
| Coarser mesh | 225 | 6.93 | 0.007 | 0.051 | 0.058 |
| Coarser mesh and shorter range | 225 | 5.65 | 0.016 | 0.066 | 0.081 |

The potential was tested against r²SCAN+rVV10 in a cell of 24 atoms of S142, at rest and with every atom moved at random by about 0.06 Å along each axis, one way and then the opposite way. The part of the forces that changes sign is harmonic, and the part that keeps its sign is anharmonic.

| Part | DFT's rms force (eV/Å) | The potential's over DFT's, by least squares | Rms miss |
| --- | --- | --- | --- |
| Harmonic | 0.0494 | 0.78 | 32% |
| Anharmonic | 0.0062 | 1.04 | 67% |

The runs' differences give an error bar on the mean at 300 K. Where the finer mesh gives more, what a mesh misses is taken to go as its spacing. The particle part goes as the harmonic constants to the power 3.5, over the square of the cubic ones, and the coherence roughly as the root of the harmonic ones. Scaling each set to match DFT's forces gives the last two rows.

| Source | Arithmetic | Change (W/(m K)) |
| --- | --- | --- |
| Mesh, carried on to an endless one | (0.058 − 0.058)/(∛(1200/225) − 1) | 0.000 |
| Range of the constants | 0.081 − 0.058 | 0.023 |
| The potential against DFT, in the particle part | 0.008 × (1.04²/0.78^3.5 − 1) | 0.013 |
| The potential against DFT, in the coherence | 0.050 × (1/√0.78 − 1) | 0.007 |

The root of the sum of their squares is 0.027 W/(m K).

A finite mesh misses the longest sound waves, and relaxation times treat collisions that keep the crystal momentum as if they resisted the flow. Both tend to make the value too low, and leaving out four-phonon scattering and defects makes it too high.

### The polymorph's values

At 300 K the mean is 0.06 ± 0.03 W/(m K). That bar is the mean's alone, and covers the mesh and the range of the third-order constants, and the potential's difference from DFT. It doesn't cover the harmonic supercell's size, four-phonon scattering, the shift of frequencies with temperature or defects, which may matter more.

At 300 K S142 conducts 0.0343, 0.0292 and 0.109 W/(m K) along its conventional axes a, b and c. Half of its particle part comes from mean free paths under 0.43 nm, and grains of 30 nm would bring the mean down to 0.0573 W/(m K).

In S142 a shorter range for the third-order constants changes the value by 41%, so it isn't converged in that range. In S142 the modes' widths at 300 K average 60% of their frequencies, counting none as over 100%, and modes wider than their frequency hold 6.7% of the heat capacity. The theory takes the widths to be small, so the value is far rougher than its bar. This is the lattice's part alone. If it is a metal, as in the DFT that relaxed it, the electrons carry heat too and scatter the phonons, and both are left out. For these phonons DFT's structure of S142 was relaxed afresh in PET-MAD, which changed it by 12.9% in volume and up to 0.67 Å in an atom's place. The phonons are those of the result, which can differ from the search's structure too. In S142 62% of the rms force at 100 K isn't harmonic, so its values at that temperature and above are rough. The values are for a perfect crystal, and assume that the phase survives at each temperature.

## Local structure and the atoms' vibrations of polymorph S142

The potential here is PET-MAD (pet-mad-s v1.6.0), an open one that learned r²SCAN and covers these elements. It has no spin–orbit coupling, and no bar covers that. Fr is given a mass of 223.02, and the heat and damage of radioactive decay are left out.

Total scattering and X-ray absorption fine structure see distances between atoms, blurred by vibration. Neighbours tend to move together, so the blur is less than their separate motions would give. For two atoms joined by the unit vector d, the mean square relative displacement is σ² = d·U₁·d + d·U₂·d − 2⟨(d·u₁)(d·u₂)⟩, where U is an atom's own mean square displacement and the last term is summed over all the phonons with their phases.

### Polymorph S142

The phonons are PET-MAD's, from a supercell of 144 atoms and a mesh of 24×24×2 wave vectors. Distances are those of its static structure, with no thermal expansion.

#### Near contacts

Each row is a set of contacts that symmetry makes equal, in the first shell of its two elements. Two elements are listed if their shortest distance is within 1.25 times the larger of their nearest-neighbour distances. A shell ends at the widest gap in their distances that begins within 1.35 times the shortest. σ² is in Å². The last column is the share of the two atoms' separate motion at 300 K that their moving together removes.

| Pair | Length (Å) | In the primitive cell | σ² at 20 K | σ² at 100 K | σ² at 200 K | σ² at 300 K | σ² at 450 K | σ² at 600 K | Correlation |
| --- | --- | --- | --- | --- | --- | --- | --- | --- | --- |
| Hg–Hg | 3.111 | 1 | 0.0050 | 0.0168 | 0.0331 | 0.0494 | 0.0740 | 0.0986 | 47% |
| Hg–Hg | 3.181 | 1 | 0.0070 | 0.0261 | 0.0517 | 0.0773 | 0.1159 | 0.1545 | 31% |
| Hg–Hg | 3.183 | 1 | 0.0069 | 0.0259 | 0.0511 | 0.0765 | 0.1146 | 0.1528 | 30% |
| Fr–Hg | 3.864 | 1 | 0.0046 | 0.0151 | 0.0297 | 0.0444 | 0.0665 | 0.0886 | 55% |
| Fr–Hg | 3.870 | 1 | 0.0049 | 0.0164 | 0.0323 | 0.0483 | 0.0723 | 0.0964 | 54% |
| Fr–Hg | 3.883 | 1 | 0.0046 | 0.0149 | 0.0293 | 0.0437 | 0.0655 | 0.0873 | 53% |
| Fr–Hg | 3.891 | 1 | 0.0050 | 0.0170 | 0.0335 | 0.0501 | 0.0750 | 0.1000 | 53% |
| Fr–Hg | 3.897 | 1 | 0.0050 | 0.0172 | 0.0339 | 0.0507 | 0.0759 | 0.1012 | 54% |
| Fr–Hg | 3.904 | 1 | 0.0052 | 0.0181 | 0.0357 | 0.0534 | 0.0800 | 0.1067 | 53% |
| Fr–Hg | 3.913 | 1 | 0.0051 | 0.0177 | 0.0348 | 0.0520 | 0.0780 | 0.1039 | 53% |
| Fr–Hg | 3.924 | 1 | 0.0054 | 0.0188 | 0.0371 | 0.0554 | 0.0830 | 0.1107 | 52% |
| Fr–Hg | 3.927 | 1 | 0.0052 | 0.0182 | 0.0358 | 0.0535 | 0.0801 | 0.1068 | 52% |
| Fr–Hg | 3.927 | 1 | 0.0051 | 0.0176 | 0.0347 | 0.0519 | 0.0777 | 0.1036 | 51% |
| Fr–Hg | 3.930 | 1 | 0.0054 | 0.0189 | 0.0371 | 0.0555 | 0.0832 | 0.1109 | 52% |
| Fr–Hg | 3.933 | 1 | 0.0054 | 0.0190 | 0.0375 | 0.0561 | 0.0841 | 0.1121 | 52% |
| Fr–Fr | 4.593 | 1 | 0.0046 | 0.0158 | 0.0312 | 0.0466 | 0.0698 | 0.0930 | 35% |

Where a shell is narrow, a measurement sees its thermal σ² and the static variance of its lengths added together. By kind, and split at any gap of over 0.2 Å, these are:

| Pair | Contacts in the primitive cell | Mean length (Å) | Static variance (Å²) | Thermal σ² at 20 K (Å²) | At 300 K | Range of lengths (Å) | Range of σ² at 300 K |
| --- | --- | --- | --- | --- | --- | --- | --- |
| Hg–Hg | 3 | 3.158 | 0.0011 | 0.0063 | 0.0677 | 3.111 to 3.183 | 0.0494 to 0.0773 |
| Fr–Hg | 12 | 3.905 | 0.0005 | 0.0051 | 0.0513 | 3.864 to 3.933 | 0.0437 to 0.0561 |
| Fr–Fr | 1 | 4.593 | 0.0000 | 0.0046 | 0.0466 | 4.593 to 4.593 | 0.0466 to 0.0466 |

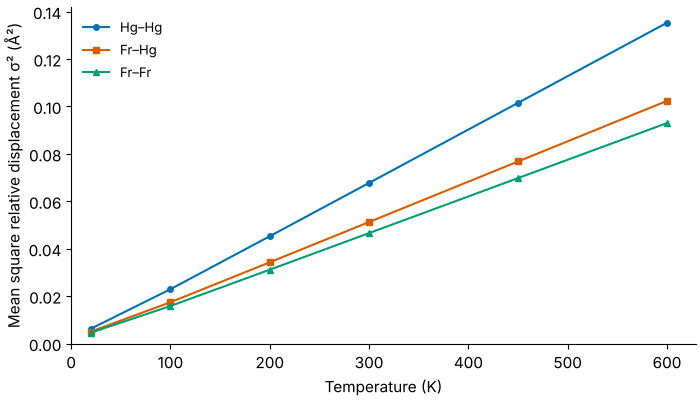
The mean σ² of each kind of near contact in S142. A stiff bond has a small value that rises slowly.

#### Pair distribution

Every pair within 13.5 Å adds a Gaussian of variance σ² at its distance. With ρᵢⱼ(r) the pairs of two elements per Å and per atom, each counted from both of its atoms, ρ the atoms per Å³ and w an element's weight, G(r) = Σ wᵢ·wⱼ·ρᵢⱼ(r)/(⟨w⟩²·r) − 4πr·ρ. Here ρ = 1/105.890. For X-rays w is taken as the atomic number. At 300 K, in 1/Å²:

| r (Å) | X-rays |
| --- | --- |
| 1.20 | −0.14 |
| 1.30 | −0.15 |
| 1.40 | −0.17 |
| 1.50 | −0.18 |
| 1.60 | −0.19 |
| 1.70 | −0.20 |
| 1.80 | −0.21 |
| 1.90 | −0.23 |
| 2.00 | −0.24 |
| 2.10 | −0.25 |
| 2.20 | −0.26 |
| 2.30 | −0.27 |
| 2.40 | −0.28 |
| 2.50 | −0.29 |
| 2.60 | −0.28 |
| 2.70 | −0.27 |
| 2.80 | −0.24 |
| 2.90 | −0.20 |
| 3.00 | −0.17 |
| 3.10 | −0.15 |
| 3.20 | −0.17 |
| 3.30 | −0.19 |
| 3.40 | −0.20 |
| 3.50 | −0.14 |
| 3.60 | −0.01 |
| 3.70 | 0.18 |
| 3.80 | 0.35 |
| 3.90 | 0.40 |
| 4.00 | 0.29 |
| 4.10 | 0.09 |
| 4.20 | −0.12 |
| 4.30 | −0.27 |
| 4.40 | −0.34 |
| 4.50 | −0.35 |
| 4.60 | −0.32 |
| 4.70 | −0.28 |
| 4.80 | −0.22 |
| 4.90 | −0.12 |
| 5.00 | 0.01 |
| 5.10 | 0.19 |
| 5.20 | 0.42 |
| 5.30 | 0.68 |
| 5.40 | 0.92 |
| 5.50 | 1.08 |
| 5.60 | 1.11 |
| 5.70 | 1.01 |
| 5.80 | 0.81 |
| 5.90 | 0.56 |
| 6.00 | 0.36 |
| 6.10 | 0.25 |
| 6.20 | 0.23 |
| 6.30 | 0.20 |
| 6.40 | 0.11 |
| 6.50 | −0.03 |
| 6.60 | −0.13 |
| 6.70 | −0.18 |
| 6.80 | −0.19 |
| 6.90 | −0.19 |
| 7.00 | −0.20 |
| 7.10 | −0.22 |
| 7.20 | −0.25 |
| 7.30 | −0.29 |
| 7.40 | −0.33 |
| 7.50 | −0.37 |
| 7.60 | −0.40 |
| 7.70 | −0.41 |
| 7.80 | −0.41 |
| 7.90 | −0.40 |
| 8.00 | −0.35 |

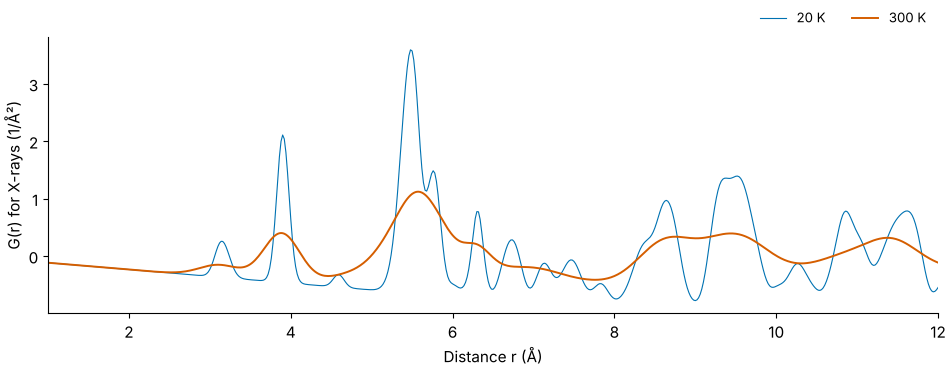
The reduced pair distribution function of S142 at 20 and 300 K, weighted for X-rays. The peaks' widths come from harmonic vibration alone, with no instrument's blur.

#### Kinetic energies and isotopes

An atom's kinetic energy K is half of its share of every mode's energy, and its mean force constant is its mass times its mean square angular frequency. K exceeds the classical 3kT/2 by an amount that, when hot, goes as the force constant over the mass, so among one element's sites the stiffest draws the heavy isotopes most. Modes too soft to count elsewhere are given their classical energy here. For a nominal isotope one unit heavier than the element's mean mass m, whether or not it has one, ln β = (K/kT − 3/2)/(m + 1), to first order in the mass. For the first site below at 300 K that is (38.877/25.852 − 1.5)/(200.59 + 1) = 0.02×10⁻³. Between two phases at equilibrium the difference of their 1000 ln β is the vibrational part of the fractionation, per thousand. In the heaviest elements the nucleus's size matters more.

| Element | Atoms | Nearest neighbour (Å) | K at 20 K (meV) | K at 300 K | K at 600 K | Force constant (N/m) | 1000 ln β at 300 K | At 600 K |
| --- | --- | --- | --- | --- | --- | --- | --- | --- |
| Hg | 1 | 3.111 | 3.894 | 38.877 | 77.605 | 16 | 0.02 | 0.00 |
| Hg | 1 | 3.111 | 3.894 | 38.877 | 77.605 | 16 | 0.02 | 0.00 |
| Fr | 1 | 5.432 | 3.621 | 38.859 | 77.597 | 14 | 0.01 | 0.00 |
| Fr | 1 | 5.432 | 3.630 | 38.860 | 77.597 | 14 | 0.01 | 0.00 |
| Fr | 1 | 5.432 | 3.703 | 38.869 | 77.601 | 16 | 0.02 | 0.00 |
| Fr | 1 | 5.432 | 3.692 | 38.868 | 77.601 | 16 | 0.02 | 0.00 |
| Fr | 1 | 5.432 | 3.524 | 38.850 | 77.592 | 13 | 0.01 | 0.00 |
| Fr | 1 | 5.432 | 3.761 | 38.874 | 77.604 | 17 | 0.02 | 0.00 |
| Fr | 1 | 5.432 | 3.775 | 38.874 | 77.604 | 17 | 0.02 | 0.00 |
| Fr | 1 | 3.870 | 3.882 | 38.878 | 77.606 | 18 | 0.02 | 0.00 |
| Fr | 1 | 3.864 | 4.096 | 38.897 | 77.616 | 21 | 0.02 | 0.01 |
| Fr | 1 | 5.432 | 3.779 | 38.873 | 77.604 | 17 | 0.02 | 0.00 |

### Limits

As a test, six supercells were drawn from the harmonic phonons' own distribution of displacements, with zero-point motion. This is the rms force that the harmonic constants miss in them, as a share of the whole, at the first of 100, 300 and 600 K where it passes 40%. A large share need not shift an element's mean frequency much.

| T (K) | All atoms of S142 | Hg | Fr |
| --- | --- | --- | --- |
| 100 | 62% | 37% | 69% |

The motion is harmonic, so the peaks are symmetric. These values have no error bar of their own. For these phonons DFT's structure of S142 was relaxed afresh in PET-MAD, which changed it by 12.9% in volume and up to 0.67 Å in an atom's place. The phonons are those of the result, which can differ from the search's structure too. In S142 62% of the rms force at 100 K isn't harmonic, so its values at that temperature and above are rough. The list of Fr–Fr contacts stops at a gap after 4.593 Å. The next, at 5.432 Å, is still a close one, so the count doesn't give the coordination number. No neutron scattering length is tabulated for Fr in pymatgen, so no G(r) is given for neutrons.

## Optical properties of Fr5Hg in polymorph S142

It is one ordered structure, in space group P1.

#### Set-up

The cell has 24 atoms, and these vectors in Å, which fix the axes x, y and z and all fractional coordinates: a₁ = (5.2519, -0.0312, 0.0899); a₂ = (0.1921, 9.5742, -0.0093); a₃ = (0.8183, 0.0660, 44.7933). The ground state is that of r²SCAN+rVV10 in VASP, at 600 eV on a 6×4×1 mesh, with 260 valence electrons.

```
       N       E                     dE             d eps       ncg     rms          rms(c)
DAV:   1    -0.143529555894E+04   -0.14353E+04   -0.85546E+00  5385   0.849E+00    0.160E+01
DAV:   2    -0.143486239007E+04    0.43317E+00   -0.42694E+00  7155   0.337E+00    0.441E+00
DAV:   3    -0.143489084946E+04   -0.28459E-01   -0.17117E-01  6870   0.983E-01    0.287E+00
DAV:   4    -0.143489311692E+04   -0.22675E-02   -0.61579E-02  7470   0.521E-01    0.129E+00
DAV:   5    -0.143489732089E+04   -0.42040E-02   -0.14568E-02  6360   0.268E-01    0.348E-01
DAV:   6    -0.143489876421E+04   -0.14433E-02   -0.28692E-03  7125   0.137E-01    0.143E-01
DAV:   7    -0.143489935968E+04   -0.59547E-03   -0.91926E-04  5700   0.781E-02    0.476E-02
DAV:   8    -0.143489958301E+04   -0.22333E-03   -0.32485E-04  5775   0.462E-02    0.262E-02
DAV:   9    -0.143489964333E+04   -0.60326E-04   -0.74326E-05  5280   0.233E-02    0.171E-02
DAV:  10    -0.143489968851E+04   -0.45180E-04   -0.66486E-05  4455   0.227E-02    0.984E-03
DAV:  11    -0.143489969754E+04   -0.90239E-05   -0.13737E-05  3990   0.120E-02    0.603E-03
DAV:  12    -0.143489970127E+04   -0.37304E-05   -0.50568E-06  3255   0.101E-02
   1 F= -.14348997E+04 E0= -.14348373E+04  d E =-.124729E+00
```

Its density was then held while many empty bands were found on other meshes. ε₂ is the sum of the squared dipoles of all the vertical transitions at each energy, broadened by Gaussians of 0.2 eV, and ε₁ follows from it by the Kramers–Kronig relation. This treats electrons and holes as independent, so it has no excitons, no local fields and no transitions that need a phonon. These are the optical run's main settings.

```
ENCUT = 600
NBANDS = 735
ISMEAR = 0
SIGMA = 0.2
METAGGA = R2SCAN
LUSE_VDW = True
BPARAM = 11.95
CPARAM = 0.0093
ICHARG = 11
LOPTICS = True
OMEGAMAX = 120
NEDOS = 12001
CSHIFT = 0.01
```

#### Convergence

Bands cross the Fermi level, so there is no gap, and the free electrons screen light with a plasma energy ωp, which their velocities at the Fermi level set. The run has no spin. Magnetic order or a larger cell, which it doesn't allow, could open a gap. A run is complete up to its top band's lowest level, measured from the Fermi level, and VASP rounds the number of bands up to suit its processors.

On the 4×2×2 mesh VASP gives this tensor of ωp², in eV²:

```
 plasma frequency squared (from intraband transitions)
       1.773      -0.023       0.147
      -0.023       1.228      -0.008
       0.147      -0.008       0.838
```

On the 4×3×2 mesh VASP gives this tensor of ωp², in eV²:

```
 plasma frequency squared (from intraband transitions)
       5.304      -0.088       0.136
      -0.088       5.581       0.078
       0.136       0.078       4.465
```

On the 5×3×2 mesh VASP gives this tensor of ωp², in eV²:

```
 plasma frequency squared (from intraband transitions)
       4.987       0.136       0.264
       0.136       6.208      -0.020
       0.264      -0.020       2.938
```

| Mesh | Distinct points | Bands | Complete to (eV) | ωp² along x (eV²) | Along y | Along z |
| --- | --- | --- | --- | --- | --- | --- |
| 4×2×2 | 12 | 780 | 20.41 | 1.77 | 1.23 | 0.84 |
| 4×3×2 | 14 | 780 | 20.43 | 5.30 | 5.58 | 4.46 |
| 5×3×2 | 16 | 780 | 20.52 | 4.99 | 6.21 | 2.94 |

A metal's sums are rough, so the meshes are averaged. The free electrons add −ωp² / (ω (ω + iγ)) to the tensor, with an assumed damping γ of 0.1 eV. VASP's mean ωp² is 3.702 eV², whose root is 1.92 eV. That is rough, and its filling is smeared by 0.2 eV. The calculation of the carriers, which interpolates the bands to a far denser mesh, gave principal plasma energies of 1.490, 2.024 and 2.180 eV. Those are used from here on, along their own axes: 1.490 eV along (-0.01, -0.03, 1.00), 2.024 eV along (-0.12, 0.99, 0.02) and 2.180 eV along (0.99, 0.12, 0.02).

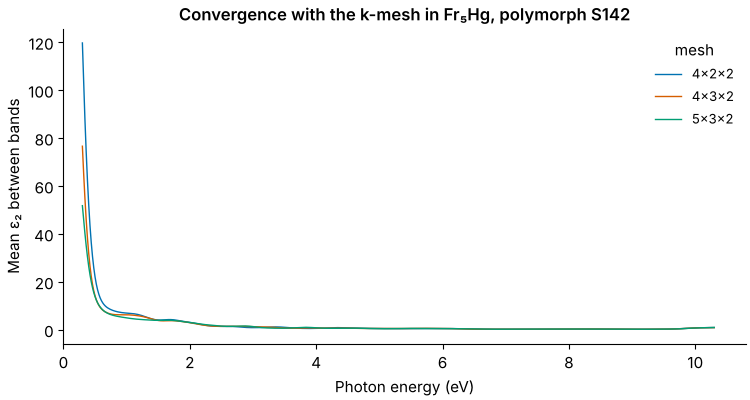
The mean ε₂ of transitions between bands on each k-mesh, as calculated, with no shift and no further smoothing.

#### The spectrum

 These are rows of VASP's imaginary part, every 0.1 eV and then every 0.5, on the 5×3×2 mesh, which has only the transitions between bands.

```
  frequency dependent IMAGINARY DIELECTRIC FUNCTION (independent particle, no local field effects) density-density
     E(ev)      X         Y         Z
    0.100000   23.341738   51.220702  121.092860
    0.200000   30.098794   60.624505  141.771633
    0.300000   24.410243   41.547187   89.337176
    0.400000   17.207151   23.011122   39.080403
    0.500000   12.229378   13.234588   15.923313
    0.600000    8.970224    8.731174    8.880218
    0.700000    6.835888    6.440592    7.204361
    0.800000    5.571233    5.246668    6.827011
    0.900000    4.881743    4.616537    6.549539
    1.000000    4.432792    4.285054    6.044472
    1.100000    4.106145    4.164578    5.400209
    1.200000    3.939395    4.098439    4.869475
    1.300000    3.914395    4.031576    4.410326
    1.400000    3.927199    4.122971    3.831777
    1.500000    3.856790    4.601431    3.205352
    1.600000    3.670138    5.400066    2.740466
    1.700000    3.505753    5.794836    2.496236
    1.800000    3.572926    5.170236    2.349773
    1.900000    3.827393    3.998579    2.188191
    2.000000    3.816917    3.103090    2.012438
    2.100000    3.214349    2.702755    1.864518
    2.200000    2.347726    2.632242    1.743550
    2.300000    1.709981    2.600102    1.610765
    2.400000    1.395639    2.319418    1.448978
    2.500000    1.279318    1.890459    1.279789
    2.600000    1.329831    1.651722    1.136312
    2.700000    1.635380    1.619541    1.021774
    2.800000    2.128998    1.573018    0.896166
    2.900000    2.372718    1.437746    0.737633
    3.000000    2.031712    1.232024    0.588199
    3.100000    1.399215    0.998482    0.495039
    3.200000    0.946881    0.836919    0.445574
    3.300000    0.763281    0.768490    0.404834
    3.400000    0.713919    0.734604    0.372309
    3.500000    0.749211    0.746741    0.361071
    3.600000    0.906648    0.872614    0.364300
    3.700000    1.154153    1.095604    0.370634
    3.800000    1.304397    1.256278    0.387069
    3.900000    1.179423    1.189166    0.432117
    4.000000    0.865929    0.924515    0.513583
    4.100000    0.611475    0.640437    0.617730
    4.200000    0.528925    0.452861    0.721630
    4.300000    0.566664    0.363179    0.809991
    4.400000    0.625356    0.334751    0.878045
    4.500000    0.625945    0.340998    0.925591
    4.600000    0.556094    0.358477    0.947211
    4.700000    0.461785    0.362692    0.933904
    4.800000    0.382199    0.348301    0.874808
    4.900000    0.332367    0.330604    0.761645
    5.000000    0.317833    0.322862    0.630396
    5.100000    0.330323    0.325905    0.557291
    5.200000    0.356696    0.337911    0.580916
    5.300000    0.390237    0.359380    0.663787
    5.400000    0.416231    0.385675    0.733696
    5.500000    0.414297    0.405141    0.749508
    5.600000    0.382097    0.409428    0.724234
    5.700000    0.336017    0.401131    0.696576
    5.800000    0.294741    0.386078    0.697114
    5.900000    0.270048    0.366087    0.723598
    6.000000    0.264410    0.340237    0.751982
    6.100000    0.268294    0.305841    0.759847
    6.200000    0.265842    0.264785    0.711572
    6.300000    0.253614    0.226149    0.593886
    6.400000    0.243744    0.194974    0.467976
    6.500000    0.239914    0.171948    0.390026
    6.600000    0.229552    0.159688    0.340799
    6.700000    0.207257    0.154989    0.287704
    6.800000    0.186609    0.151909    0.235843
    6.900000    0.184258    0.156436    0.200727
    7.000000    0.202543    0.177810    0.184989
    7.100000    0.227499    0.210250    0.183823
    7.200000    0.241852    0.237758    0.190515
    7.300000    0.238894    0.249756    0.199424
    7.400000    0.226512    0.248669    0.209000
    7.500000    0.217873    0.246646    0.218944
    7.600000    0.215660    0.249050    0.227854
    7.700000    0.213895    0.247464    0.236737
    7.800000    0.213103    0.237816    0.247962
    7.900000    0.220920    0.226346    0.261979
    8.000000    0.237172    0.220068    0.280995
    8.100000    0.248001    0.220866    0.306943
    8.200000    0.241544    0.222007    0.332450
    8.300000    0.221306    0.219310    0.346457
    8.400000    0.198174    0.217716    0.348334
    8.500000    0.180276    0.213851    0.345483
    8.600000    0.171191    0.198364    0.336472
    8.700000    0.169419    0.177505    0.308804
    8.800000    0.171421    0.163600    0.261757
    8.900000    0.173941    0.156588    0.217080
    9.000000    0.174052    0.152118    0.192922
    9.100000    0.173837    0.151802    0.184146
    9.200000    0.178082    0.158019    0.181517
    9.300000    0.185640    0.169579    0.188001
    9.400000    0.194551    0.185428    0.207452
    9.500000    0.210937    0.208409    0.236568
    9.600000    0.247651    0.245828    0.271957
    9.700000    0.320308    0.312458    0.319643
    9.800000    0.438551    0.427538    0.399349
    9.900000    0.590722    0.585864    0.520501
   10.000000    0.738076    0.733480    0.652769
   10.100000    0.840612    0.816311    0.759124
   10.200000    0.899493    0.850662    0.841478
   10.300000    0.941185    0.886279    0.910945
   10.500000    0.927444    0.929018    0.929857
   11.000000    1.152697    1.222423    1.172010
   11.500000    1.680202    1.678434    1.714410
   12.000000    1.628181    1.381589    1.663471
   12.500000    1.160613    1.132979    1.234624
   13.000000    1.484428    1.511016    1.470978
   13.500000    1.537996    1.363953    1.360930
   14.000000    1.242310    1.355678    1.339913
   14.500000    1.368098    1.483305    1.452004
   15.000000    1.661565    1.683892    1.597624
   15.500000    1.425469    1.881100    1.501269
   16.000000    1.191814    1.137443    1.302955
   16.500000    1.127868    0.867864    0.967369
   17.000000    0.803552    0.688342    0.723079
   17.500000    0.647254    0.622241    0.632444
   18.000000    0.467376    0.496722    0.497517
   18.500000    0.381286    0.421875    0.419061
   19.000000    0.295145    0.391700    0.382591
   19.500000    0.326221    0.353265    0.364645
   20.000000    0.480216    0.292977    0.299813
```

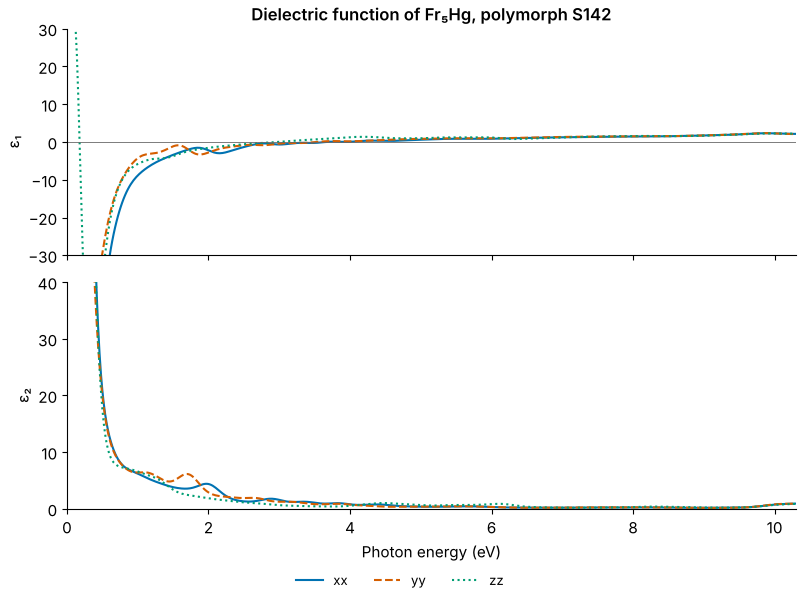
The real (top) and imaginary (bottom) diagonal parts of the dielectric tensor from independent transitions in r²SCAN+rVV10, with the free electrons' term. It is drawn from 0.1 eV, with the scales cut.

The table gives the tensor that results, in the axes above, each value as a mean over 0.02 eV. The complex index is n + ik = √ε, the absorption coefficient is α = 4πk/λ, and the reflectance face on is |(√ε − 1)/(√ε + 1)|². In the table n, k and α are those of the mean of the tensor's diagonal, and R is the mean over its three principal polarisations.

| Energy (eV) | ε₁ xx | ε₁ yy | ε₁ zz | ε₂ xx | ε₂ yy | ε₂ zz | n | k | α (1/µm) | R (%) |
| --- | --- | --- | --- | --- | --- | --- | --- | --- | --- | --- |
| 0.2 | -81.75 | -56.49 | -14.23 | 224.12 | 129.16 | 168.24 | 8.071 | 10.769 | 21.83 | 83.6 |
| 0.3 | -100.12 | -53.43 | -58.49 | 111.37 | 72.88 | 100.72 | 4.885 | 9.723 | 29.56 | 84.5 |
| 0.4 | -74.26 | -42.64 | -55.69 | 45.33 | 37.51 | 43.96 | 2.632 | 8.029 | 32.55 | 86.0 |
| 0.5 | -46.91 | -29.49 | -36.45 | 20.91 | 20.00 | 17.64 | 1.543 | 6.324 | 32.05 | 86.3 |
| 0.6 | -30.57 | -19.57 | -21.75 | 12.78 | 12.37 | 9.62 | 1.152 | 5.029 | 30.58 | 84.2 |
| 0.7 | -21.10 | -13.12 | -13.61 | 9.24 | 9.08 | 7.71 | 1.051 | 4.129 | 29.29 | 79.5 |
| 0.8 | -15.08 | -9.03 | -9.35 | 7.52 | 7.45 | 7.23 | 1.057 | 3.503 | 28.40 | 73.5 |
| 0.9 | -11.25 | -6.22 | -7.09 | 6.74 | 6.60 | 6.96 | 1.104 | 3.067 | 27.97 | 67.2 |
| 1.0 | -8.88 | -4.31 | -5.84 | 6.20 | 6.39 | 6.58 | 1.153 | 2.770 | 28.07 | 61.8 |
| 1.1 | -7.26 | -3.37 | -5.03 | 5.61 | 6.43 | 6.11 | 1.177 | 2.570 | 28.66 | 58.3 |
| 1.2 | -6.00 | -3.07 | -4.55 | 5.05 | 6.15 | 5.69 | 1.160 | 2.426 | 29.51 | 56.1 |
| 1.3 | -5.00 | -2.74 | -4.40 | 4.57 | 5.48 | 5.13 | 1.103 | 2.294 | 30.22 | 54.6 |
| 1.4 | -4.16 | -2.02 | -4.24 | 4.15 | 4.89 | 4.26 | 1.039 | 2.134 | 30.28 | 52.5 |
| 1.5 | -3.41 | -1.16 | -3.75 | 3.81 | 4.93 | 3.36 | 1.030 | 1.958 | 29.77 | 49.5 |
| 1.6 | -2.72 | -0.93 | -3.08 | 3.60 | 5.66 | 2.76 | 1.083 | 1.848 | 29.97 | 47.3 |
| 1.7 | -2.09 | -1.82 | -2.51 | 3.55 | 6.13 | 2.45 | 1.103 | 1.832 | 31.57 | 45.9 |
| 1.8 | -1.61 | -3.00 | -2.11 | 3.78 | 5.41 | 2.24 | 1.044 | 1.825 | 33.29 | 45.4 |
| 1.9 | -1.61 | -3.30 | -1.81 | 4.24 | 3.98 | 2.04 | 0.961 | 1.779 | 34.25 | 46.0 |
| 2.0 | -2.23 | -2.79 | -1.55 | 4.36 | 2.88 | 1.85 | 0.880 | 1.722 | 34.90 | 46.9 |
| 2.1 | -2.88 | -2.13 | -1.31 | 3.71 | 2.37 | 1.67 | 0.783 | 1.650 | 35.11 | 46.8 |
| 2.2 | -2.92 | -1.64 | -1.11 | 2.69 | 2.17 | 1.52 | 0.691 | 1.538 | 34.30 | 46.0 |
| 2.3 | -2.45 | -1.32 | -0.93 | 1.91 | 2.05 | 1.38 | 0.635 | 1.404 | 32.72 | 44.4 |
| 2.4 | -1.87 | -1.08 | -0.76 | 1.49 | 1.94 | 1.24 | 0.613 | 1.270 | 30.90 | 41.7 |
| 2.5 | -1.34 | -0.85 | -0.59 | 1.30 | 1.88 | 1.12 | 0.625 | 1.149 | 29.11 | 37.4 |
| 2.6 | -0.87 | -0.75 | -0.44 | 1.27 | 1.92 | 1.03 | 0.663 | 1.060 | 27.94 | 32.4 |
| 2.7 | -0.50 | -0.82 | -0.32 | 1.42 | 1.86 | 0.95 | 0.694 | 1.014 | 27.74 | 28.7 |
| 2.8 | -0.39 | -0.84 | -0.21 | 1.67 | 1.60 | 0.84 | 0.697 | 0.983 | 27.91 | 27.6 |
| 2.9 | -0.54 | -0.67 | -0.10 | 1.76 | 1.33 | 0.73 | 0.675 | 0.944 | 27.76 | 26.9 |
| 3.0 | -0.68 | -0.44 | 0.05 | 1.56 | 1.23 | 0.63 | 0.648 | 0.881 | 26.78 | 24.9 |
| 3.1 | -0.57 | -0.31 | 0.20 | 1.29 | 1.24 | 0.56 | 0.643 | 0.801 | 25.17 | 22.0 |
| 3.2 | -0.35 | -0.29 | 0.33 | 1.19 | 1.21 | 0.52 | 0.662 | 0.736 | 23.87 | 19.1 |
| 3.3 | -0.23 | -0.28 | 0.45 | 1.23 | 1.09 | 0.48 | 0.675 | 0.692 | 23.15 | 17.4 |
| 3.4 | -0.26 | -0.20 | 0.56 | 1.21 | 0.93 | 0.45 | 0.670 | 0.644 | 22.20 | 16.5 |
| 3.5 | -0.25 | -0.05 | 0.68 | 1.06 | 0.81 | 0.43 | 0.672 | 0.571 | 20.27 | 14.9 |
| 3.6 | -0.11 | 0.11 | 0.78 | 0.92 | 0.79 | 0.41 | 0.712 | 0.496 | 18.09 | 12.0 |
| 3.7 | 0.05 | 0.22 | 0.90 | 0.92 | 0.83 | 0.39 | 0.775 | 0.462 | 17.32 | 9.6 |
| 3.8 | 0.08 | 0.22 | 1.02 | 0.98 | 0.88 | 0.40 | 0.811 | 0.463 | 17.85 | 9.3 |
| 3.9 | 0.02 | 0.17 | 1.16 | 0.93 | 0.85 | 0.44 | 0.812 | 0.456 | 18.01 | 10.2 |
| 4.0 | 0.05 | 0.16 | 1.27 | 0.78 | 0.74 | 0.53 | 0.816 | 0.417 | 16.91 | 10.2 |
| 4.1 | 0.19 | 0.21 | 1.34 | 0.68 | 0.63 | 0.64 | 0.852 | 0.381 | 15.83 | 8.6 |
| 4.2 | 0.32 | 0.28 | 1.36 | 0.70 | 0.56 | 0.76 | 0.892 | 0.377 | 16.05 | 7.1 |
| 4.3 | 0.35 | 0.34 | 1.33 | 0.75 | 0.49 | 0.89 | 0.909 | 0.390 | 17.02 | 6.7 |
| 4.4 | 0.32 | 0.41 | 1.24 | 0.76 | 0.41 | 0.98 | 0.902 | 0.397 | 17.71 | 6.4 |
| 4.5 | 0.27 | 0.52 | 1.11 | 0.70 | 0.35 | 1.00 | 0.886 | 0.385 | 17.57 | 6.0 |
| 4.6 | 0.28 | 0.62 | 1.01 | 0.58 | 0.34 | 0.95 | 0.876 | 0.356 | 16.58 | 5.3 |
| 4.7 | 0.35 | 0.70 | 0.97 | 0.48 | 0.35 | 0.86 | 0.881 | 0.321 | 15.29 | 4.3 |
| 4.8 | 0.44 | 0.75 | 0.96 | 0.42 | 0.37 | 0.79 | 0.896 | 0.294 | 14.29 | 3.4 |
| 4.9 | 0.52 | 0.79 | 0.96 | 0.39 | 0.37 | 0.73 | 0.911 | 0.272 | 13.50 | 2.7 |
| 5.0 | 0.59 | 0.83 | 0.97 | 0.36 | 0.37 | 0.65 | 0.927 | 0.248 | 12.57 | 2.1 |
| 5.1 | 0.66 | 0.88 | 1.03 | 0.35 | 0.36 | 0.59 | 0.953 | 0.226 | 11.69 | 1.6 |
| 5.2 | 0.73 | 0.92 | 1.12 | 0.34 | 0.37 | 0.57 | 0.986 | 0.217 | 11.44 | 1.4 |
| 5.3 | 0.79 | 0.96 | 1.18 | 0.36 | 0.40 | 0.60 | 1.013 | 0.223 | 11.96 | 1.4 |
| 5.4 | 0.83 | 0.97 | 1.20 | 0.38 | 0.42 | 0.64 | 1.027 | 0.234 | 12.83 | 1.5 |
| 5.5 | 0.85 | 0.96 | 1.19 | 0.40 | 0.44 | 0.66 | 1.030 | 0.243 | 13.53 | 1.5 |
| 5.6 | 0.85 | 0.95 | 1.19 | 0.42 | 0.43 | 0.67 | 1.029 | 0.245 | 13.92 | 1.6 |
| 5.7 | 0.84 | 0.94 | 1.20 | 0.41 | 0.42 | 0.67 | 1.028 | 0.244 | 14.07 | 1.6 |
| 5.8 | 0.83 | 0.94 | 1.22 | 0.40 | 0.39 | 0.69 | 1.027 | 0.240 | 14.10 | 1.6 |
| 5.9 | 0.83 | 0.94 | 1.22 | 0.36 | 0.35 | 0.74 | 1.026 | 0.236 | 14.11 | 1.5 |
| 6.0 | 0.85 | 0.95 | 1.18 | 0.30 | 0.31 | 0.82 | 1.023 | 0.233 | 14.20 | 1.5 |
| 6.1 | 0.88 | 0.97 | 1.06 | 0.26 | 0.27 | 0.86 | 1.012 | 0.230 | 14.22 | 1.5 |
| 6.2 | 0.93 | 1.01 | 0.89 | 0.23 | 0.24 | 0.81 | 0.994 | 0.214 | 13.45 | 1.5 |
| 6.3 | 0.98 | 1.05 | 0.79 | 0.21 | 0.20 | 0.65 | 0.985 | 0.180 | 11.46 | 1.2 |
| 6.4 | 1.03 | 1.10 | 0.80 | 0.20 | 0.18 | 0.47 | 0.997 | 0.142 | 9.22 | 0.8 |
| 6.5 | 1.07 | 1.15 | 0.88 | 0.20 | 0.18 | 0.35 | 1.022 | 0.119 | 7.81 | 0.5 |
| 6.6 | 1.10 | 1.18 | 0.96 | 0.20 | 0.18 | 0.29 | 1.045 | 0.106 | 7.12 | 0.4 |
| 6.7 | 1.12 | 1.21 | 1.03 | 0.19 | 0.18 | 0.25 | 1.063 | 0.097 | 6.56 | 0.3 |
| 6.8 | 1.16 | 1.24 | 1.09 | 0.18 | 0.17 | 0.22 | 1.083 | 0.088 | 6.05 | 0.4 |
| 6.9 | 1.20 | 1.29 | 1.15 | 0.18 | 0.17 | 0.21 | 1.104 | 0.083 | 5.81 | 0.4 |
| 7.0 | 1.24 | 1.33 | 1.20 | 0.19 | 0.18 | 0.20 | 1.123 | 0.083 | 5.89 | 0.5 |
| 7.1 | 1.26 | 1.36 | 1.24 | 0.20 | 0.20 | 0.18 | 1.138 | 0.085 | 6.13 | 0.6 |
| 7.2 | 1.28 | 1.38 | 1.29 | 0.20 | 0.22 | 0.18 | 1.150 | 0.087 | 6.34 | 0.7 |
| 7.3 | 1.30 | 1.38 | 1.34 | 0.20 | 0.23 | 0.18 | 1.162 | 0.087 | 6.46 | 0.7 |
| 7.4 | 1.33 | 1.39 | 1.39 | 0.20 | 0.23 | 0.19 | 1.174 | 0.088 | 6.59 | 0.8 |
| 7.5 | 1.35 | 1.41 | 1.43 | 0.21 | 0.23 | 0.20 | 1.186 | 0.090 | 6.83 | 0.9 |
| 7.6 | 1.37 | 1.43 | 1.46 | 0.22 | 0.24 | 0.21 | 1.196 | 0.093 | 7.19 | 1.0 |
| 7.7 | 1.38 | 1.45 | 1.49 | 0.22 | 0.24 | 0.23 | 1.204 | 0.096 | 7.51 | 1.0 |
| 7.8 | 1.40 | 1.46 | 1.52 | 0.22 | 0.25 | 0.24 | 1.212 | 0.098 | 7.72 | 1.1 |
| 7.9 | 1.42 | 1.47 | 1.55 | 0.21 | 0.26 | 0.25 | 1.221 | 0.099 | 7.95 | 1.2 |
| 8.0 | 1.45 | 1.47 | 1.58 | 0.22 | 0.26 | 0.28 | 1.230 | 0.103 | 8.39 | 1.3 |
| 8.1 | 1.46 | 1.48 | 1.60 | 0.23 | 0.26 | 0.33 | 1.235 | 0.110 | 9.00 | 1.4 |
| 8.2 | 1.47 | 1.49 | 1.59 | 0.23 | 0.24 | 0.37 | 1.236 | 0.114 | 9.48 | 1.4 |
| 8.3 | 1.48 | 1.51 | 1.56 | 0.23 | 0.23 | 0.38 | 1.235 | 0.113 | 9.53 | 1.4 |
| 8.4 | 1.49 | 1.52 | 1.54 | 0.21 | 0.22 | 0.36 | 1.236 | 0.108 | 9.17 | 1.4 |
| 8.5 | 1.52 | 1.54 | 1.54 | 0.19 | 0.22 | 0.34 | 1.241 | 0.100 | 8.64 | 1.4 |
| 8.6 | 1.55 | 1.56 | 1.54 | 0.18 | 0.20 | 0.32 | 1.249 | 0.092 | 8.05 | 1.4 |
| 8.7 | 1.59 | 1.59 | 1.55 | 0.17 | 0.17 | 0.30 | 1.259 | 0.084 | 7.45 | 1.5 |
| 8.8 | 1.63 | 1.64 | 1.57 | 0.17 | 0.16 | 0.26 | 1.272 | 0.077 | 6.86 | 1.6 |
| 8.9 | 1.67 | 1.68 | 1.61 | 0.17 | 0.15 | 0.23 | 1.288 | 0.071 | 6.37 | 1.7 |
| 9.0 | 1.71 | 1.73 | 1.66 | 0.16 | 0.15 | 0.21 | 1.306 | 0.066 | 6.05 | 1.8 |
| 9.1 | 1.76 | 1.78 | 1.72 | 0.17 | 0.15 | 0.20 | 1.326 | 0.064 | 5.94 | 2.0 |
| 9.2 | 1.81 | 1.84 | 1.78 | 0.18 | 0.15 | 0.20 | 1.347 | 0.065 | 6.05 | 2.3 |
| 9.3 | 1.86 | 1.90 | 1.84 | 0.19 | 0.16 | 0.20 | 1.368 | 0.066 | 6.24 | 2.5 |
| 9.4 | 1.92 | 1.97 | 1.91 | 0.19 | 0.17 | 0.21 | 1.392 | 0.068 | 6.50 | 2.8 |
| 9.5 | 2.01 | 2.05 | 1.98 | 0.20 | 0.20 | 0.22 | 1.421 | 0.073 | 7.04 | 3.1 |
| 9.6 | 2.11 | 2.15 | 2.07 | 0.24 | 0.24 | 0.26 | 1.455 | 0.085 | 8.30 | 3.6 |
| 9.7 | 2.21 | 2.25 | 2.16 | 0.32 | 0.33 | 0.33 | 1.491 | 0.110 | 10.78 | 4.1 |
| 9.8 | 2.29 | 2.33 | 2.24 | 0.45 | 0.47 | 0.43 | 1.519 | 0.148 | 14.74 | 4.6 |
| 9.9 | 2.31 | 2.34 | 2.28 | 0.60 | 0.64 | 0.56 | 1.532 | 0.196 | 19.67 | 5.0 |
| 10.0 | 2.27 | 2.28 | 2.26 | 0.74 | 0.78 | 0.68 | 1.525 | 0.240 | 24.30 | 5.2 |
| 10.1 | 2.20 | 2.19 | 2.22 | 0.82 | 0.85 | 0.76 | 1.509 | 0.269 | 27.50 | 5.2 |
| 10.2 | 2.16 | 2.12 | 2.19 | 0.86 | 0.89 | 0.81 | 1.496 | 0.284 | 29.41 | 5.2 |
| 10.5 | 2.04 | 1.99 | 2.08 | 0.99 | 0.90 | 0.98 | 1.464 | 0.327 | 34.76 | 5.2 |
| 11.0 | 2.22 | 2.36 | 2.30 | 1.14 | 1.17 | 1.16 | 1.559 | 0.370 | 41.30 | 6.7 |
| 11.5 | 1.77 | 1.61 | 1.89 | 1.65 | 1.69 | 1.68 | 1.446 | 0.579 | 67.51 | 8.5 |
| 12.0 | 1.23 | 1.25 | 1.21 | 1.66 | 1.46 | 1.67 | 1.274 | 0.627 | 76.23 | 8.4 |
| 12.5 | 1.21 | 1.36 | 1.24 | 1.16 | 1.11 | 1.24 | 1.224 | 0.477 | 60.46 | 5.4 |
| 13.0 | 1.54 | 1.45 | 1.32 | 1.44 | 1.50 | 1.43 | 1.320 | 0.552 | 72.78 | 7.2 |
| 13.5 | 0.91 | 1.08 | 0.99 | 1.60 | 1.36 | 1.40 | 1.173 | 0.619 | 84.75 | 8.1 |
| 14.0 | 0.88 | 1.16 | 1.07 | 1.36 | 1.47 | 1.38 | 1.179 | 0.596 | 84.53 | 7.6 |
| 14.5 | 0.87 | 0.93 | 0.96 | 1.26 | 1.41 | 1.42 | 1.133 | 0.601 | 88.38 | 7.7 |
| 15.0 | 0.88 | 1.03 | 0.75 | 1.35 | 1.59 | 1.61 | 1.150 | 0.659 | 100.21 | 9.1 |
| 15.5 | 0.85 | 0.24 | 0.45 | 1.46 | 1.98 | 1.49 | 1.057 | 0.778 | 122.25 | 12.8 |
| 16.0 | -0.20 | -0.07 | 0.12 | 1.83 | 1.09 | 1.31 | 0.825 | 0.854 | 138.52 | 18.8 |
| 16.5 | -0.02 | 0.13 | 0.10 | 0.86 | 0.90 | 0.95 | 0.698 | 0.647 | 108.17 | 15.5 |
| 17.0 | 0.12 | 0.15 | 0.16 | 0.68 | 0.69 | 0.73 | 0.656 | 0.533 | 91.81 | 13.3 |
| 17.5 | 0.21 | 0.27 | 0.23 | 0.58 | 0.63 | 0.64 | 0.670 | 0.462 | 81.89 | 10.8 |
| 18.0 | 0.28 | 0.23 | 0.23 | 0.46 | 0.52 | 0.51 | 0.633 | 0.393 | 71.74 | 10.3 |
| 18.5 | 0.36 | 0.33 | 0.32 | 0.40 | 0.40 | 0.40 | 0.656 | 0.306 | 57.46 | 7.5 |
| 19.0 | 0.45 | 0.41 | 0.40 | 0.38 | 0.40 | 0.37 | 0.705 | 0.272 | 52.45 | 5.4 |
| 19.5 | 0.45 | 0.39 | 0.41 | 0.45 | 0.33 | 0.36 | 0.701 | 0.270 | 53.46 | 5.5 |
| 20.0 | 0.36 | 0.45 | 0.44 | 0.37 | 0.28 | 0.30 | 0.685 | 0.231 | 46.74 | 5.3 |

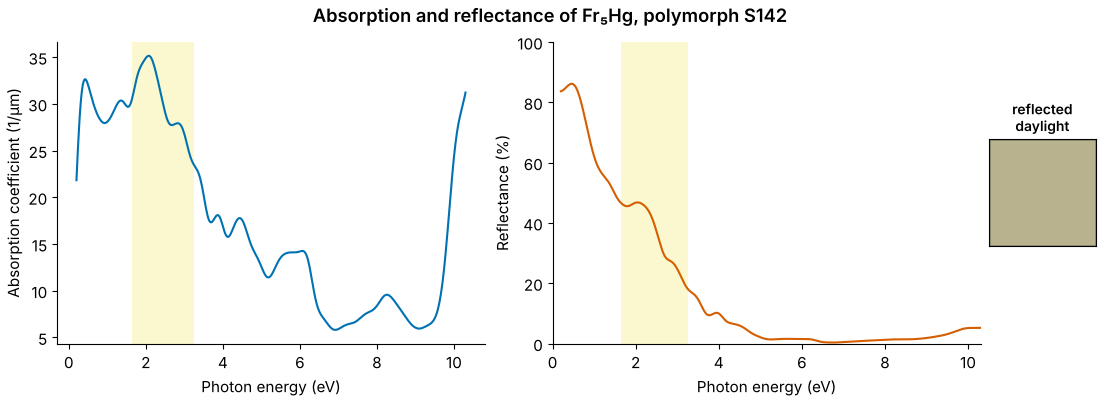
The absorption coefficient of the mean permittivity (left), and the reflectance face on as a mean over polarisations, smoothed by 0.05 eV (middle). Yellow marks the visible range. The square is the colour of reflected daylight.

Reflected daylight has the CIELAB coordinates L* 72, a* -4, b* 19, which is pale yellow.

#### Energy loss and films

A fast electron loses energy in proportion to −Im(1/ε), which peaks at a plasmon, where ε₁ passes through zero. A peak at which ε₁ stays far from zero comes from transitions between bands, and the main plasmon can lie above the range shown. Local fields, which are left out, move such peaks.

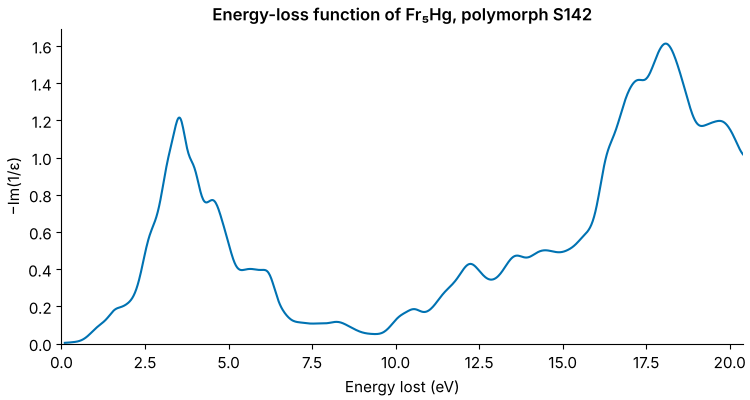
The loss function of the mean permittivity, as fast electrons would see it at small angles, smoothed by 0.1 eV.

| Peak (eV) | −Im(1/ε) | ε₁ there | ε₂ there |
| --- | --- | --- | --- |
| 3.52 | 1.22 | 0.15 | 0.75 |
| 18.08 | 1.61 | 0.26 | 0.48 |

A free-standing film of thickness d passes the share |(1 − r²) e^(iδ) / (1 − r² e^(2iδ))|² of the light, with r = (√ε − 1)/(√ε + 1) and δ = 2π √ε d/λ. The table gives it in %, for the mean permittivity.

| Wavelength (nm) | 5 nm | 20 nm | 50 nm |
| --- | --- | --- | --- |
| 193 | 95.7 | 84.4 | 65.4 |
| 248 | 94.4 | 79.7 | 56.1 |
| 355 | 93.3 | 75.2 | 46.0 |
| 405 | 92.0 | 70.7 | 38.8 |
| 486 | 91.2 | 68.0 | 35.2 |
| 589 | 87.1 | 56.7 | 23.0 |
| 656 | 84.8 | 52.5 | 20.8 |
| 1064 | 84.3 | 51.5 | 21.1 |
| 1550 | 85.4 | 51.1 | 19.2 |
| 2500 | 75.2 | 30.1 | 7.4 |

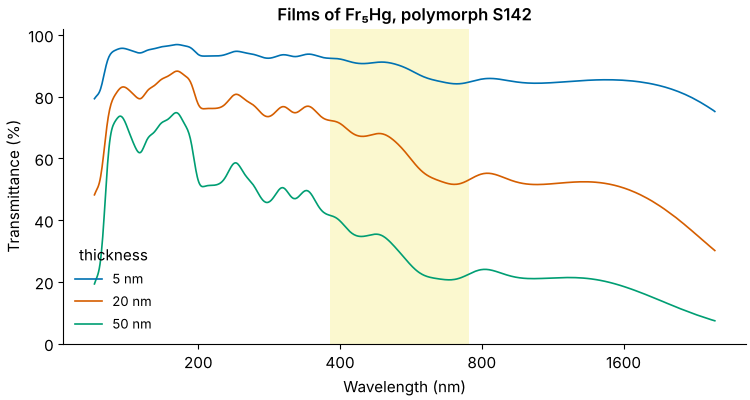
The transmittance of free-standing films of fine grains. Yellow marks the visible range.

#### Error bars

Each value was found again on each mesh alone. Its error bar is their standard deviation. The meshes are close to each other, and all have the same count along a₃, so that covers only part of the sampling's error, and not the smearing, the functional or the assumed damping. Every mesh has the carriers' plasma energies, whose own error is left out.

|  | Value | 4×2×2 | 4×3×2 | 5×3×2 | ± |
| --- | --- | --- | --- | --- | --- |
| Plasma edge along y, where ε₁ first rises through zero (eV) | 3.53 | 3.83 | 2.97 | 1.42 | 1.22 |
| Reflectance at 193 nm (%) | 0.7 | 0.8 | 0.6 | 0.7 | 0.1 |
| Reflectance at 450 nm (%) | 27.9 | 43.6 | 24.2 | 22.7 | 11.6 |
| Reflectance at 589 nm (%) | 46.8 | 57.3 | 44.7 | 37.5 | 10.0 |
| Reflectance at 1550 nm (%) | 73.5 | 79.2 | 68.6 | 67.5 | 6.5 |

#### Limits

n, k, α, the loss function and the films use the plain mean of ε, which is rough wherever ε₁ has unlike signs along the axes.



## Fermi surface and conduction of Fr5Hg (S142)

The bands are VASP's, in r²SCAN, with a Hubbard U where the polymorph has one.

The values are those of state S142, which stands for the polymorph.

The cell, in Å, is the one relaxed in r²SCAN+rVV10, with 24 atoms. Tensors are in its Cartesian frame.

```
    5.2519    -0.0312     0.0899
    0.1921     9.5742    -0.0093
    0.8183     0.0660    44.7933
```

The density was found in r²SCAN without spin polarisation or U, in VASP, with plane waves to 500 eV on a 6×4×2 mesh. The levels were then calculated on a 14×8×4 mesh, at 228 distinct points, and BoltzTraP2's Fourier series carried them to a 99×55×11 one. The series was made smooth as if the cell were 22 Å long, since the dispersion along a longer one would fade between the calculated points. These are the levels of the 8 bands that come nearest to the Fermi level, in eV from VASP's value of it, at the 120 points where one is nearest.

| k | Band 126 | Band 127 | Band 129 | Band 130 | Band 132 | Band 133 | Band 134 | Band 135 |
| --- | --- | --- | --- | --- | --- | --- | --- | --- |
| (0.286, 0.125, 0) | −0.578 | −0.492 | 0.000 | 0.291 | 0.397 | 0.406 | 0.472 | 0.476 |
| (0.214, 0.375, 0) | −0.571 | −0.563 | −0.489 | −0.325 | −0.058 | 0.000 | 0.010 | 0.094 |
| (0.429, 0.5, 0.25) | −0.061 | 0.000 | 0.076 | 0.100 | 0.194 | 0.224 | 0.286 | 0.300 |
| (−0.143, 0.125, 0) | −0.951 | −0.500 | −0.248 | −0.120 | −0.001 | 0.004 | 0.053 | 0.215 |
| (0.071, 0.25, 0) | −0.977 | −0.585 | −0.505 | −0.436 | −0.324 | −0.143 | −0.029 | −0.001 |
| (0.214, 0.5, 0) | −0.751 | −0.628 | −0.407 | −0.387 | −0.246 | 0.001 | 0.020 | 0.156 |
| (−0.429, −0.375, 0.25) | −0.019 | 0.001 | 0.120 | 0.125 | 0.233 | 0.304 | 0.342 | 0.413 |
| (0.143, 0.125, 0.5) | −0.758 | −0.667 | −0.231 | −0.099 | −0.051 | −0.001 | 0.103 | 0.161 |
| (0.429, 0.375, 0.5) | −0.020 | −0.001 | 0.114 | 0.132 | 0.240 | 0.252 | 0.336 | 0.416 |
| (0, 0.125, 0) | −1.055 | −0.668 | −0.278 | −0.240 | −0.179 | −0.115 | 0.002 | 0.087 |
| (0.429, 0.5, 0) | −0.063 | 0.002 | 0.080 | 0.082 | 0.177 | 0.225 | 0.309 | 0.339 |
| (0.357, −0.375, 0.25) | −0.173 | −0.138 | −0.027 | −0.002 | 0.191 | 0.220 | 0.296 | 0.303 |
| (−0.143, −0.375, 0.25) | −0.816 | −0.753 | −0.555 | −0.499 | −0.322 | −0.149 | −0.002 | 0.034 |
| (0.5, 0.25, 0.5) | 0.002 | 0.036 | 0.127 | 0.188 | 0.309 | 0.355 | 0.383 | 0.416 |
| (0.071, 0.375, 0.25) | −0.912 | −0.871 | −0.694 | −0.604 | −0.395 | −0.211 | −0.127 | 0.003 |
| (0.5, −0.25, 0.25) | −0.003 | 0.036 | 0.147 | 0.170 | 0.320 | 0.341 | 0.393 | 0.442 |
| (0.143, 0.125, 0) | −0.957 | −0.500 | −0.250 | −0.100 | 0.004 | 0.011 | 0.070 | 0.221 |
| (0.286, 0.25, 0) | −0.489 | −0.409 | −0.020 | −0.004 | 0.104 | 0.185 | 0.391 | 0.468 |
| (−0.071, 0.25, 0) | −0.972 | −0.595 | −0.505 | −0.443 | −0.331 | −0.144 | −0.030 | −0.004 |
| (0.5, 0.375, 0) | 0.021 | 0.055 | 0.127 | 0.159 | 0.219 | 0.296 | 0.345 | 0.366 |
| (0, 0.25, 0.25) | −0.901 | −0.633 | −0.577 | −0.479 | −0.333 | −0.197 | −0.072 | −0.004 |
| (0.286, 0.25, 0.5) | −0.553 | −0.248 | −0.070 | 0.004 | 0.236 | 0.261 | 0.333 | 0.377 |
| (−0.429, 0.125, 0.25) | −0.078 | 0.005 | 0.327 | 0.354 | 0.414 | 0.450 | 0.506 | 0.553 |
| (−0.143, 0.125, 0.25) | −0.826 | −0.597 | −0.248 | −0.119 | −0.032 | −0.005 | 0.073 | 0.176 |
| (0.214, 0.25, 0.25) | −0.588 | −0.486 | −0.269 | −0.221 | −0.030 | 0.005 | 0.202 | 0.296 |
| (−0.286, −0.375, 0.25) | −0.430 | −0.397 | −0.214 | −0.185 | −0.005 | 0.083 | 0.264 | 0.310 |
| (0.5, 0.125, 0.5) | −0.005 | 0.031 | 0.163 | 0.211 | 0.336 | 0.439 | 0.481 | 0.492 |
| (0.5, 0.375, 0.5) | 0.022 | 0.056 | 0.118 | 0.157 | 0.240 | 0.286 | 0.310 | 0.373 |
| (0.357, 0.5, 0.5) | −0.280 | −0.195 | −0.063 | 0.005 | 0.052 | 0.212 | 0.222 | 0.262 |
| (0.429, 0.5, 0.5) | −0.061 | 0.005 | 0.072 | 0.106 | 0.206 | 0.222 | 0.278 | 0.305 |
| (0.5, 0.25, 0) | −0.006 | 0.042 | 0.128 | 0.169 | 0.291 | 0.329 | 0.420 | 0.458 |
| (0.286, 0, 0.25) | −0.634 | −0.485 | 0.006 | 0.315 | 0.577 | 0.594 | 0.625 | 0.642 |
| (0.071, 0.25, 0.25) | −0.873 | −0.586 | −0.532 | −0.438 | −0.300 | −0.162 | −0.023 | 0.006 |
| (−0.429, 0.5, 0.25) | −0.063 | 0.006 | 0.078 | 0.087 | 0.199 | 0.211 | 0.320 | 0.326 |
| (−0.357, −0.375, 0.25) | −0.199 | −0.171 | −0.010 | 0.006 | 0.174 | 0.243 | 0.302 | 0.381 |
| (−0.143, 0.375, 0.25) | −0.811 | −0.769 | −0.544 | −0.514 | −0.329 | −0.150 | −0.007 | 0.034 |
| (−0.286, −0.25, 0.25) | −0.553 | −0.305 | −0.067 | −0.007 | 0.200 | 0.225 | 0.338 | 0.433 |
| (−0.071, −0.25, 0.25) | −0.851 | −0.596 | −0.530 | −0.441 | −0.283 | −0.161 | −0.031 | −0.007 |
| (−0.143, −0.125, 0.25) | −0.831 | −0.596 | −0.250 | −0.101 | −0.028 | −0.007 | 0.097 | 0.181 |
| (−0.143, 0.25, 0.25) | −0.714 | −0.495 | −0.441 | −0.364 | −0.163 | −0.118 | 0.008 | 0.080 |
| (0.429, 0.375, 0.25) | −0.024 | 0.008 | 0.093 | 0.129 | 0.247 | 0.291 | 0.338 | 0.411 |
| (0.286, 0.375, 0.5) | −0.447 | −0.405 | −0.246 | −0.126 | −0.008 | 0.070 | 0.296 | 0.328 |
| (0.071, 0.5, 0) | −1.030 | −0.927 | −0.602 | −0.589 | −0.542 | −0.102 | −0.095 | −0.020 |
| (0.5, 0.25, 0.25) | −0.009 | 0.052 | 0.112 | 0.186 | 0.298 | 0.319 | 0.412 | 0.433 |
| (0.214, 0.5, 0.25) | −0.752 | −0.623 | −0.422 | −0.396 | −0.234 | −0.015 | −0.009 | 0.172 |
| (0.429, 0.25, 0.5) | −0.064 | 0.009 | 0.208 | 0.230 | 0.297 | 0.395 | 0.485 | 0.516 |
| (−0.357, 0.125, 0.5) | −0.352 | −0.164 | 0.205 | 0.402 | 0.462 | 0.519 | 0.575 | 0.610 |
| (0, 0, 0) | −0.829 | −0.709 | −0.231 | −0.069 | 0.026 | 0.037 | 0.067 | 0.103 |
| (−0.357, 0.125, 0) | −0.338 | −0.185 | 0.194 | 0.402 | 0.464 | 0.519 | 0.566 | 0.623 |
| (−0.286, 0.125, 0) | −0.570 | −0.475 | 0.011 | 0.253 | 0.355 | 0.371 | 0.438 | 0.454 |
| (0.357, 0.375, 0) | −0.168 | −0.152 | −0.056 | 0.011 | 0.265 | 0.280 | 0.287 | 0.318 |
| (0.429, 0.375, 0) | −0.024 | 0.011 | 0.104 | 0.118 | 0.239 | 0.338 | 0.346 | 0.391 |
| (0, 0, 0.25) | −0.829 | −0.781 | −0.249 | −0.069 | 0.025 | 0.039 | 0.066 | 0.103 |
| (0, 0.125, 0.25) | −1.015 | −0.741 | −0.278 | −0.242 | −0.179 | −0.113 | −0.011 | 0.116 |
| (0.286, 0.25, 0.25) | −0.523 | −0.365 | −0.065 | −0.011 | 0.155 | 0.198 | 0.391 | 0.457 |
| (−0.357, 0.5, 0.25) | −0.286 | −0.197 | −0.060 | −0.011 | 0.056 | 0.173 | 0.246 | 0.321 |
| (0, −0.125, 0.25) | −1.017 | −0.740 | −0.278 | −0.239 | −0.184 | −0.106 | −0.011 | 0.098 |
| (−0.357, −0.125, 0.25) | −0.372 | −0.173 | 0.207 | 0.420 | 0.487 | 0.554 | 0.628 | 0.660 |
| (0.429, 0, 0.5) | −0.104 | −0.011 | 0.349 | 0.367 | 0.450 | 0.529 | 0.592 | 0.632 |
| (0.5, 0, 0.5) | −0.011 | 0.032 | 0.183 | 0.216 | 0.336 | 0.469 | 0.528 | 0.563 |
| (0.357, 0.125, 0.25) | −0.356 | −0.197 | 0.193 | 0.420 | 0.499 | 0.541 | 0.628 | 0.673 |
| (0, −0.375, 0.25) | −0.959 | −0.914 | −0.715 | −0.639 | −0.441 | −0.251 | −0.147 | 0.012 |
| (−0.429, −0.25, 0.25) | −0.058 | 0.012 | 0.193 | 0.227 | 0.334 | 0.402 | 0.480 | 0.498 |
| (0.5, −0.125, 0.25) | −0.012 | 0.034 | 0.171 | 0.185 | 0.378 | 0.420 | 0.434 | 0.546 |
| (0, 0, 0.5) | −0.868 | −0.829 | −0.273 | −0.069 | 0.024 | 0.041 | 0.065 | 0.103 |
| (0.071, 0.125, 0) | −1.088 | −0.624 | −0.230 | −0.194 | −0.135 | −0.069 | 0.013 | 0.133 |
| (0.143, 0.125, 0.25) | −0.873 | −0.558 | −0.250 | −0.098 | −0.013 | 0.017 | 0.071 | 0.194 |
| (−0.357, 0.125, 0.25) | −0.352 | −0.161 | 0.205 | 0.407 | 0.464 | 0.515 | 0.577 | 0.604 |
| (−0.071, 0.375, 0.25) | −0.924 | −0.879 | −0.668 | −0.605 | −0.415 | −0.196 | −0.112 | −0.013 |
| (0.214, 0.25, 0) | −0.652 | −0.486 | −0.228 | −0.211 | −0.082 | −0.014 | 0.243 | 0.282 |
| (0.5, 0, 0.25) | −0.014 | 0.040 | 0.160 | 0.211 | 0.375 | 0.431 | 0.511 | 0.575 |
| (0.071, 0.125, 0.25) | −0.988 | −0.689 | −0.230 | −0.193 | −0.140 | −0.069 | 0.014 | 0.119 |
| (0.5, 0.125, 0.25) | −0.014 | 0.047 | 0.135 | 0.210 | 0.325 | 0.395 | 0.496 | 0.532 |
| (−0.214, 0.25, 0.25) | −0.512 | −0.482 | −0.303 | −0.237 | 0.014 | 0.020 | 0.141 | 0.235 |
| (−0.071, 0.25, 0.25) | −0.847 | −0.600 | −0.542 | −0.447 | −0.286 | −0.170 | −0.033 | 0.014 |
| (0.071, −0.25, 0.25) | −0.870 | −0.595 | −0.540 | −0.448 | −0.300 | −0.160 | −0.026 | −0.014 |
| (−0.214, −0.25, 0.25) | −0.532 | −0.486 | −0.278 | −0.205 | 0.014 | 0.040 | 0.163 | 0.265 |
| (−0.286, 0.375, 0.5) | −0.421 | −0.404 | −0.261 | −0.133 | −0.023 | 0.014 | 0.257 | 0.309 |
| (0.143, −0.125, 0.25) | −0.871 | −0.555 | −0.248 | −0.123 | −0.019 | −0.015 | 0.077 | 0.196 |
| (0.357, −0.125, 0.25) | −0.338 | −0.188 | 0.194 | 0.397 | 0.461 | 0.523 | 0.563 | 0.624 |
| (−0.429, 0.125, 0.5) | −0.079 | 0.015 | 0.330 | 0.358 | 0.420 | 0.449 | 0.497 | 0.557 |
| (0.5, 0.5, 0) | 0.075 | 0.081 | 0.152 | 0.172 | 0.188 | 0.275 | 0.289 | 0.306 |
| (−0.429, 0, 0.25) | −0.101 | −0.016 | 0.350 | 0.363 | 0.459 | 0.518 | 0.595 | 0.647 |
| (0.5, −0.375, 0.25) | 0.023 | 0.034 | 0.130 | 0.145 | 0.235 | 0.289 | 0.328 | 0.368 |
| (−0.071, −0.375, 0.25) | −0.931 | −0.869 | −0.670 | −0.596 | −0.412 | −0.211 | −0.104 | 0.016 |
| (0.214, −0.25, 0.25) | −0.584 | −0.482 | −0.255 | −0.245 | −0.051 | −0.016 | 0.188 | 0.286 |
| (0.357, 0, 0) | −0.387 | −0.219 | 0.178 | 0.416 | 0.728 | 0.733 | 0.762 | 0.774 |
| (−0.071, 0.125, 0) | −1.085 | −0.624 | −0.240 | −0.204 | −0.137 | −0.074 | 0.017 | 0.133 |
| (−0.214, 0.375, 0) | −0.594 | −0.550 | −0.464 | −0.354 | −0.074 | −0.017 | 0.018 | 0.089 |
| (0.5, 0.125, 0) | −0.018 | 0.049 | 0.146 | 0.178 | 0.356 | 0.379 | 0.468 | 0.557 |
| (−0.357, 0.375, 0) | −0.178 | −0.128 | −0.042 | 0.018 | 0.207 | 0.217 | 0.230 | 0.262 |
| (−0.071, 0.125, 0.25) | −0.964 | −0.708 | −0.240 | −0.204 | −0.146 | −0.073 | 0.018 | 0.119 |
| (0.357, 0.375, 0.25) | −0.177 | −0.167 | −0.024 | −0.018 | 0.183 | 0.292 | 0.301 | 0.339 |
| (−0.429, 0.375, 0.5) | 0.018 | 0.067 | 0.113 | 0.123 | 0.202 | 0.238 | 0.280 | 0.354 |
| (−0.429, 0.375, 0) | 0.019 | 0.064 | 0.113 | 0.151 | 0.203 | 0.239 | 0.263 | 0.335 |
| (−0.429, 0.375, 0.25) | 0.019 | 0.065 | 0.112 | 0.124 | 0.195 | 0.268 | 0.277 | 0.327 |
| (0.5, 0.5, 0.25) | 0.074 | 0.081 | 0.152 | 0.169 | 0.186 | 0.273 | 0.292 | 0.309 |
| (0.429, −0.375, 0.25) | 0.019 | 0.066 | 0.111 | 0.159 | 0.205 | 0.212 | 0.267 | 0.360 |
| (−0.429, −0.125, 0.25) | −0.097 | −0.019 | 0.295 | 0.348 | 0.409 | 0.506 | 0.564 | 0.606 |
| (−0.429, 0.25, 0.5) | −0.019 | 0.056 | 0.224 | 0.258 | 0.331 | 0.359 | 0.367 | 0.403 |
| (0.071, 0, 0) | −1.023 | −0.665 | −0.182 | −0.020 | 0.061 | 0.084 | 0.102 | 0.146 |
| (0, 0.5, 0) | −1.067 | −0.968 | −0.627 | −0.616 | −0.585 | −0.139 | −0.133 | −0.027 |
| (0.071, 0, 0.25) | −1.023 | −0.728 | −0.198 | −0.020 | 0.063 | 0.079 | 0.108 | 0.147 |
| (0.357, 0, 0.25) | −0.387 | −0.218 | 0.180 | 0.414 | 0.726 | 0.735 | 0.762 | 0.771 |
| (−0.071, 0, 0.25) | −1.003 | −0.748 | −0.204 | −0.020 | 0.062 | 0.080 | 0.107 | 0.145 |
| (0.071, 0, 0.5) | −0.922 | −0.825 | −0.226 | −0.020 | 0.065 | 0.075 | 0.112 | 0.146 |
| (0.429, 0.125, 0.5) | −0.103 | −0.020 | 0.296 | 0.327 | 0.407 | 0.512 | 0.577 | 0.613 |
| (0.357, 0.25, 0.5) | −0.314 | −0.051 | 0.121 | 0.187 | 0.284 | 0.379 | 0.440 | 0.474 |
| (0.143, 0.375, 0.5) | −0.816 | −0.754 | −0.500 | −0.471 | −0.327 | −0.139 | 0.020 | 0.065 |
| (−0.143, 0.375, 0.5) | −0.832 | −0.770 | −0.513 | −0.466 | −0.345 | −0.139 | 0.020 | 0.054 |
| (0.5, 0, 0) | −0.021 | 0.056 | 0.159 | 0.184 | 0.372 | 0.435 | 0.463 | 0.610 |
| (0.143, 0.5, 0) | −0.921 | −0.808 | −0.526 | −0.510 | −0.422 | −0.027 | −0.021 | 0.021 |
| (0.5, 0.375, 0.25) | 0.024 | 0.061 | 0.119 | 0.167 | 0.220 | 0.294 | 0.322 | 0.381 |
| (−0.143, −0.25, 0.25) | −0.723 | −0.491 | −0.431 | −0.339 | −0.162 | −0.104 | 0.021 | 0.090 |
| (−0.071, −0.125, 0.25) | −0.966 | −0.708 | −0.230 | −0.195 | −0.137 | −0.074 | 0.022 | 0.113 |
| (0, 0.125, 0.5) | −0.925 | −0.829 | −0.278 | −0.241 | −0.183 | −0.104 | −0.022 | 0.126 |
| (0.5, 0.5, 0.5) | 0.074 | 0.080 | 0.152 | 0.167 | 0.187 | 0.271 | 0.296 | 0.311 |
| (−0.286, 0.25, 0) | −0.472 | −0.375 | −0.049 | −0.023 | 0.111 | 0.144 | 0.370 | 0.408 |
| (0.071, −0.125, 0.25) | −0.986 | −0.688 | −0.240 | −0.204 | −0.144 | −0.075 | 0.023 | 0.121 |
| (−0.143, 0.125, 0.5) | −0.756 | −0.664 | −0.234 | −0.122 | −0.055 | −0.023 | 0.100 | 0.154 |

For the density VASP printed:

```
       N       E                     dE             d eps       ncg     rms          rms(c)
DAV:   1    -0.144755248143E+04   -0.14476E+04   -0.88959E+00 10725   0.804E+00    0.153E+01
DAV:   2    -0.144707286347E+04    0.47962E+00   -0.45614E+00 13980   0.309E+00    0.464E+00
DAV:   3    -0.144709947097E+04   -0.26608E-01   -0.15892E-01 12795   0.896E-01    0.304E+00
DAV:   4    -0.144709909255E+04    0.37843E-03   -0.67639E-02 11610   0.458E-01    0.142E+00
DAV:   5    -0.144710376848E+04   -0.46759E-02   -0.16219E-02 12840   0.249E-01    0.454E-01
DAV:   6    -0.144710546689E+04   -0.16984E-02   -0.30413E-03 12705   0.133E-01    0.161E-01
DAV:   7    -0.144710608855E+04   -0.62166E-03   -0.11374E-03 10125   0.809E-02    0.475E-02
DAV:   8    -0.144710633065E+04   -0.24210E-03   -0.36263E-04  9075   0.508E-02    0.276E-02
DAV:   9    -0.144710639435E+04   -0.63706E-04   -0.72582E-05  7605   0.286E-02    0.205E-02
DAV:  10    -0.144710644535E+04   -0.50995E-04   -0.98934E-05  6870   0.333E-02    0.784E-03
DAV:  11    -0.144710645496E+04   -0.96155E-05   -0.24855E-05  5895   0.246E-02    0.445E-03
DAV:  12    -0.144710645812E+04   -0.31567E-05   -0.11844E-05  5880   0.183E-02
   1 F= -.14471065E+04 E0= -.14470417E+04  d E =-.129471E+00
```

### The Fermi surface

Counting the electrons on the fine mesh at 300 K puts the Fermi level −12 meV from VASP's. The sheets are:

| Band | Share of the zone filled | States per eV and cell | Speed (10⁶ m/s) | Width (eV) |
| --- | --- | --- | --- | --- |
| 122 | 0.996 | 0.243 | 0.23 | 1.74 |
| 123 | 0.992 | 0.475 | 0.22 | 1.59 |
| 124 | 0.984 | 0.679 | 0.27 | 1.47 |
| 125 | 0.963 | 1.41 | 0.23 | 1.28 |
| 126 | 0.925 | 2.21 | 0.23 | 1.19 |
| 127 | 0.821 | 2.33 | 0.31 | 1.10 |
| 128 | 0.723 | 1.67 | 0.42 | 1.21 |
| 129 | 0.622 | 1.56 | 0.49 | 1.13 |
| 130 | 0.535 | 1.93 | 0.44 | 1.20 |
| 131 | 0.458 | 2.01 | 0.43 | 1.27 |
| 132 | 0.394 | 1.88 | 0.48 | 1.31 |
| 133 | 0.335 | 2.28 | 0.38 | 1.08 |
| 134 | 0.201 | 2.91 | 0.30 | 1.09 |
| 135 | 0.048 | 1.91 | 0.33 | 0.86 |
| 136 | 0.003 | 0.191 | 0.39 | 0.80 |

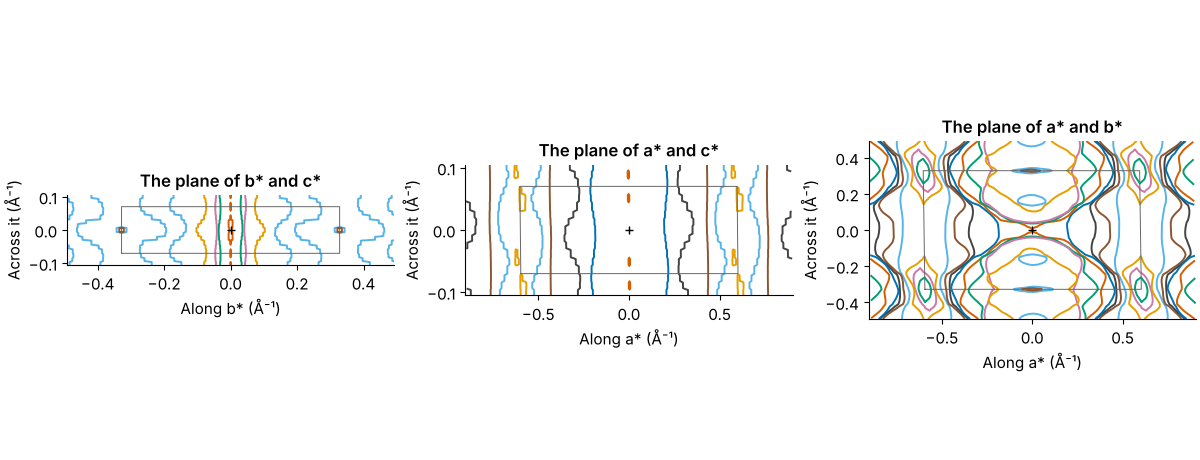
The Fermi surface of Fr5Hg (S142), cut by three planes through Γ, which the cross marks. The grey outline is one cell of the reciprocal lattice, whose a*, b* and c* lie along the Cartesian directions (1.00, −0.02, −0.02), (0.01, 1.00, 0.00) and (−0.02, 0.00, 1.00). A long, thin plane is stretched, so its two axes have different scales. Colours tell neighbouring bands apart, and repeat.

### Conduction

With one time τ between collisions, σ/τ = e² ∑ vv (−∂f/∂E) over a unit volume. At 300 K, in 10¹⁹ S/(m s), it is:

```
    9.694     0.160     0.077
    0.160     8.388     0.105
    0.077     0.105     4.541
```

Each principal value gives a plasma energy ħ√(σ/τε₀). With one free path λ instead, σ/λ is the same sum with each term over its speed. In 10¹⁴ S/m² it is:

```
    2.530     0.039     0.027
    0.039     1.932     0.025
    0.027     0.025     1.100
```

15 bands cross the Fermi level, with 0.99 states per eV and atom and a root mean square speed of 0.37×10⁶ m/s. The unscreened plasma energies along the principal axes are 1.5, 2.0 and 2.2 eV. The product of the resistivity and the free path is 54×10⁻¹⁶ Ω m², the inverse of the mean σ/λ, which is for grains side by side.

| T (K) | Fermi level (meV) | States per eV and atom | σ/τ (S/(m s)) | σ/τ on the coarser mesh | S (μV/K) | S on the coarser mesh |
| --- | --- | --- | --- | --- | --- | --- |
| 300 | −12 | 0.989 | 7.54×10¹⁹ | 5.83×10¹⁹ | +6.2 | +1.7 |
| 600 | −14 | 0.966 | 7.74×10¹⁹ | 5.96×10¹⁹ | +12.8 | +6.0 |
| 900 | −18 | 0.946 | 7.81×10¹⁹ | 5.99×10¹⁹ | +15.1 | +9.6 |

### Limits

Two bands touch within 0.1 eV of the Fermi level. The Fourier series rounds that crossing, which tends to make the density of states too high and the speeds too low. Spin–orbit coupling, which is strong on Hg and Fr, may split bands and reshape the sheets. A mesh twice as coarse, on the same density, changes the mean σ/τ by 23%, and a Fourier series smooths the places where bands cross. Spin–orbit coupling is left out. The time between collisions wasn't calculated, since that needs the coupling to phonons, so no resistivity is predicted. One time for all carriers often gives a metal's Seebeck coefficient the wrong sign.

## Electron–phonon coupling and superconductivity of Fr5Hg in polymorph S142

Structure: S142 (P1), 24 atoms

Phonons scatter a metal's electrons between states at the Fermi level, and the strength λ of that scattering sets their extra mass and whether they pair. It is λ = N Σ ⟨|∂H/∂q|²⟩/ω², summed over the modes of a supercell, where N is its density of states for one spin, q is a mode's mass-weighted amplitude, and the mean is over pairs of states at the Fermi level.

The modes are sorted by frequency into groups. A group's modes are displaced together, each by A/ω with a random sign, so that the mean square change ΔH of the Hamiltonian is A² times the group's sum, apart from cross terms that average out over patterns of signs. A is set so that no atom moves by more than 0.04 Å. VASP calculates each arrangement forward and reversed. Its Hamiltonian is rebuilt among the states at rest within 2 eV of the Fermi level, from its levels and the overlaps of the smooth orbitals, and ΔH is half the difference of the two.

Gaussians stand for the Fermi surface, and their width is their standard deviation. S is the weighted sum of |ΔH|² over pairs of different states, and P their weight. Pairs that lie too close in wave vector for the supercell to tell apart have the rest of the weight, n² − P, where n is the mesh's own density of states. They take D, the variance of the states' own shifts. So the mean square is [S + (n² − P) D]/n², or S/P where P exceeds n².

The modes are those of the learned potential PET-MAD. The same runs correct their stiffness: r is DFT's restoring work on a group, −Σ F·u over the atoms' forces and displacements, over the potential's, which is A² for each mode. A group's coupling is then λ = N × mean square/(A² r), and its frequency is the potential's times √r.

### The density of states

The electron density of the primitive cell of 24 atoms was converged on a mesh of 5×3×1, in r²SCAN+rVV10:

```
ENCUT = 500
EDIFF = 2.4e-06
NBANDS = 152
ISMEAR = 0
SIGMA = 0.15
METAGGA = R2SCAN
LUSE_VDW = True
BPARAM = 11.95
CPARAM = 0.0093
ISYM = -1
```

```
       N       E                     dE             d eps       ncg     rms          rms(c)
DAV:   1    -0.143533935501E+04   -0.14353E+04   -0.77855E+00  3075   0.811E+00    0.133E+01
DAV:   2    -0.143505174068E+04    0.28761E+00   -0.33696E+00  3975   0.312E+00    0.356E+00
DAV:   3    -0.143506502622E+04   -0.13286E-01   -0.14988E-01  4005   0.889E-01    0.257E+00
DAV:   4    -0.143506536595E+04   -0.33973E-03   -0.55935E-02  3990   0.480E-01    0.115E+00
DAV:   5    -0.143506933162E+04   -0.39657E-02   -0.16409E-02  3735   0.253E-01    0.333E-01
DAV:   6    -0.143507090898E+04   -0.15774E-02   -0.45150E-03  4140   0.155E-01    0.113E-01
DAV:   7    -0.143507119762E+04   -0.28865E-03   -0.49430E-04  3750   0.569E-02    0.605E-02
DAV:   8    -0.143507140963E+04   -0.21200E-03   -0.26072E-04  3000   0.406E-02    0.327E-02
DAV:   9    -0.143507145106E+04   -0.41432E-04   -0.51553E-05  3315   0.173E-02    0.142E-02
DAV:  10    -0.143507148148E+04   -0.30417E-04   -0.30555E-05  2625   0.148E-02    0.105E-02
DAV:  11    -0.143507149777E+04   -0.16297E-04   -0.32867E-05  2580   0.149E-02    0.481E-03
DAV:  12    -0.143507149936E+04   -0.15912E-05   -0.39444E-06  2355   0.615E-03
   1 F= -.14350715E+04 E0= -.14349566E+04  d E =-.229702E+00
 E-fermi :   1.2156
```

With that density and the kinetic-energy density held, the levels were found again on a mesh of 10×5×1, where the electrons fill them to 1.2094 eV. That mesh gives:

| Gaussians' width (eV) | States per eV, spin and cell at the Fermi level |
| --- | --- |
| 0.05 | 10.7340 |
| 0.1 | 10.7765 |
| 0.15 | 10.9405 |
| 0.2 | 11.0097 |
| 0.3 | 10.9305 |

With Gaussians of 0.1 eV, from −1 to +1 eV about the Fermi level in steps of 0.05 eV, it is:

```
4.672 4.907 5.012 5.090 5.249 5.581 6.107 6.723 7.235 7.525 7.688 7.951 8.455 9.089 9.596 9.816 9.832 9.864 10.052 10.378 10.777 11.246 11.813 12.406 12.836 12.970 12.891 12.813 12.864 13.007 13.110 13.025 12.706 12.344 12.284 12.732 13.655 14.939 16.527 18.344 20.187
```

λ and the Sommerfeld coefficient take the density of states at 0.05 eV, 0.894 per eV and atom, the narrowest width that agrees within a tenth with the 0.989 of the carriers' calculation, which interpolates the bands and smears them as at 300 K. Their difference is taken as its error, which that choice keeps under a tenth.

### The main supercell, of 24 atoms

Its vectors are 5.25, 9.58 and 44.80 Å long. The potential's phonons, in THz, are:

```
0.76i 0.61i 0.56i 0.49i 0.30i 0.28i 0.27i 0.24i 0.23i 0.20i 0.20i 0.19i 0.17i 0.16i 0.15i 0.11i
0.10i 0.06i 0.03 0.06 0.09 0.12 0.15 0.17 0.22 0.24 0.27 0.28 0.32 0.34 0.35 0.35
0.41 0.43 0.50 0.52 0.55 0.56 0.60 0.63 0.63 0.65 0.72 0.74 0.76 0.76 0.78 0.81
0.87 0.90 0.91 0.93 0.93 0.96 1.04 1.06 1.07 1.11 1.19 1.21 1.24 1.27 1.34 1.35
1.46 1.52 1.55 1.62 1.65
```

| Group | Modes | From (THz) | To (THz) | Geometric mean (THz) | Share on Hg | Share on Fr |
| --- | --- | --- | --- | --- | --- | --- |
| 1 | 7 | 0.27 | 0.41 | 0.33 | 0.04 | 0.96 |
| 2 | 6 | 0.43 | 0.60 | 0.52 | 0.03 | 0.97 |
| 3 | 9 | 0.63 | 0.81 | 0.72 | 0.07 | 0.93 |
| 4 | 10 | 0.87 | 1.11 | 0.97 | 0.29 | 0.71 |
| 5 | 11 | 1.19 | 1.65 | 1.39 | 0.62 | 0.38 |

At rest, on a 5×3×1 mesh of 8 distinct wave vectors, VASP gave the lines below. Each batch of displaced runs had its own run at rest, so n and P can differ in their last digits from those shown.

```
       N       E                     dE             d eps       ncg     rms          rms(c)
DAV:   1    -0.143533935530E+04   -0.14353E+04   -0.77855E+00  3075   0.811E+00    0.133E+01
DAV:   2    -0.143505174069E+04    0.28761E+00   -0.33696E+00  3975   0.312E+00    0.356E+00
DAV:   3    -0.143506502622E+04   -0.13286E-01   -0.14988E-01  4005   0.889E-01    0.257E+00
DAV:   4    -0.143506536595E+04   -0.33973E-03   -0.55935E-02  3990   0.480E-01    0.115E+00
DAV:   5    -0.143506933162E+04   -0.39657E-02   -0.16409E-02  3735   0.253E-01    0.333E-01
DAV:   6    -0.143507090898E+04   -0.15774E-02   -0.45150E-03  4140   0.155E-01    0.113E-01
DAV:   7    -0.143507119762E+04   -0.28865E-03   -0.49430E-04  3750   0.569E-02    0.605E-02
DAV:   8    -0.143507140963E+04   -0.21200E-03   -0.26072E-04  3000   0.406E-02    0.327E-02
DAV:   9    -0.143507145106E+04   -0.41432E-04   -0.51553E-05  3315   0.173E-02    0.142E-02
DAV:  10    -0.143507148147E+04   -0.30415E-04   -0.30556E-05  2625   0.148E-02    0.105E-02
DAV:  11    -0.143507149777E+04   -0.16297E-04   -0.32867E-05  2580   0.149E-02    0.481E-03
DAV:  12    -0.143507149936E+04   -0.15917E-05   -0.39444E-06  2355   0.615E-03
   1 F= -.14350715E+04 E0= -.14349566E+04  d E =-.229702E+00
 E-fermi :   1.2156
```

The root mean square force is 0.016 eV/Å. The levels within 0.45 eV of the Fermi level, measured from it, are:

```
Γ: −0.220 −0.064 −0.005 0.040 0.053 0.089 0.109 0.146 0.209 0.320 0.417
(0, 0.333, 0): −0.417 −0.293 −0.276 −0.230 0.095 0.151 0.238
(0.2, −0.333, 0): −0.286 −0.246 −0.147 −0.040 0.042 0.132 0.373 0.423
(0.2, 0, 0): −0.439 −0.379 −0.239 0.138 0.301 0.332 0.378 0.397 0.417 0.429 0.446
(0.2, 0.333, 0): −0.265 −0.226 −0.140 −0.044 0.058 0.134 0.405 0.419
(0.4, −0.333, 0): −0.426 −0.319 −0.293 −0.183 −0.006 0.044 0.086 0.104 0.143 0.175 0.204 0.272 0.300 0.334
(0.4, 0, 0): −0.365 −0.281 −0.039 0.077 0.329
(0.4, 0.333, 0): −0.435 −0.341 −0.338 −0.230 −0.071 0.021 0.037 0.090 0.163 0.213 0.269 0.322 0.387 0.402
```

With Gaussians of 0.15 eV this mesh has n = 10.1549 states per eV and spin, and its pairs of different states have the weight P = 107.1271 per eV².

As an example of the elements, these are the sizes in meV of pattern 1's ΔH among the levels nearest the Fermi level at Γ, which lie at −0.064, −0.005, 0.040, 0.053, 0.089 and 0.109 eV:

```
Group 1
   0.30    0.06    1.20    0.75    1.20    0.95
   0.06    0.81    0.63    1.29    2.65    1.32
   1.20    0.63    1.06    0.14    1.67    0.87
   0.75    1.29    0.14    1.06    0.43    1.00
   1.20    2.65    1.67    0.43    2.69    1.00
   0.95    1.32    0.87    1.00    1.00    1.67
Group 2
   0.20    1.11    0.15    0.20    0.00    1.07
   1.11    1.10    0.06    0.29    0.34    0.08
   0.15    0.06    0.30    0.17    0.01    0.19
   0.20    0.29    0.17    0.10    0.17    0.13
   0.00    0.34    0.01    0.17    0.05    0.11
   1.07    0.08    0.19    0.13    0.11    0.55
Group 3
   0.30    0.08    0.67    0.10    0.24    1.20
   0.08    1.25    0.03    0.27    0.28    0.19
   0.67    0.03    0.00    0.11    0.11    0.10
   0.10    0.27    0.11    0.75    0.08    0.17
   0.24    0.28    0.11    0.08    1.00    0.13
   1.20    0.19    0.10    0.17    0.13    0.50
Group 4
   0.45    0.65    0.37    0.18    0.50    1.47
   0.65    0.95    0.70    0.42    0.42    0.37
   0.37    0.70    1.00    0.19    0.52    0.11
   0.18    0.42    0.19    1.15    1.09    0.04
   0.50    0.42    0.52    1.09    3.11    0.96
   1.47    0.37    0.11    0.04    0.96    0.61
Group 5
   0.35    0.24    0.51    0.23    0.00    0.09
   0.24    0.60    0.55    0.31    0.04    0.20
   0.51    0.55    0.85    0.19    0.08    0.37
   0.23    0.31    0.19    0.50    0.01    0.13
   0.00    0.04    0.08    0.01    0.20    0.05
   0.09    0.20    0.37    0.13    0.05    0.35
```

Pattern 1. VASP's last line for each group, forward and then reversed:

```
   1 F= -.14350735E+04 E0= -.14349590E+04  d E =-.229143E+00
   1 F= -.14350675E+04 E0= -.14349524E+04  d E =-.230252E+00
   1 F= -.14350679E+04 E0= -.14349530E+04  d E =-.229699E+00
   1 F= -.14350713E+04 E0= -.14349564E+04  d E =-.229726E+00
   1 F= -.14350674E+04 E0= -.14349526E+04  d E =-.229547E+00
   1 F= -.14350702E+04 E0= -.14349553E+04  d E =-.229936E+00
   1 F= -.14350655E+04 E0= -.14349506E+04  d E =-.229762E+00
   1 F= -.14350674E+04 E0= -.14349526E+04  d E =-.229708E+00
   1 F= -.14350670E+04 E0= -.14349523E+04  d E =-.229297E+00
   1 F= -.14350635E+04 E0= -.14349484E+04  d E =-.230081E+00
```

| Group | A² (meV) | DFT's work (meV) | S (meV²/eV²) | D (meV²) | Mean square (meV²) | Its λ |
| --- | --- | --- | --- | --- | --- | --- |
| 1 | 0.1269 | 2.16 | 77.151 | 0.771 | 0.720 | 0.0249 |
| 2 | 0.3122 | 4.06 | 53.739 | 0.146 | 0.502 | 0.0093 |
| 3 | 0.4992 | 5.59 | 72.751 | 1.261 | 0.679 | 0.0096 |
| 4 | 1.1049 | 10.34 | 103.446 | 1.876 | 0.966 | 0.0102 |
| 5 | 0.9026 | 12.61 | 189.091 | 4.101 | 1.765 | 0.0192 |

Pattern 2. VASP's last line for each group, forward and then reversed:

```
   1 F= -.14350706E+04 E0= -.14349556E+04  d E =-.230031E+00
   1 F= -.14350704E+04 E0= -.14349557E+04  d E =-.229354E+00
   1 F= -.14350692E+04 E0= -.14349544E+04  d E =-.229472E+00
   1 F= -.14350695E+04 E0= -.14349545E+04  d E =-.229980E+00
   1 F= -.14350717E+04 E0= -.14349568E+04  d E =-.229837E+00
   1 F= -.14350678E+04 E0= -.14349530E+04  d E =-.229600E+00
   1 F= -.14350683E+04 E0= -.14349534E+04  d E =-.229738E+00
   1 F= -.14350676E+04 E0= -.14349527E+04  d E =-.229752E+00
   1 F= -.14350685E+04 E0= -.14349540E+04  d E =-.229075E+00
   1 F= -.14350636E+04 E0= -.14349484E+04  d E =-.230344E+00
```

| Group | A² (meV) | DFT's work (meV) | S (meV²/eV²) | D (meV²) | Mean square (meV²) | Its λ |
| --- | --- | --- | --- | --- | --- | --- |
| 1 | 0.1315 | 2.18 | 80.204 | 0.824 | 0.749 | 0.0249 |
| 2 | 0.3833 | 4.57 | 70.736 | 0.597 | 0.660 | 0.0100 |
| 3 | 0.2683 | 3.88 | 90.777 | 0.217 | 0.847 | 0.0222 |
| 4 | 0.7899 | 7.22 | 110.618 | 0.955 | 1.033 | 0.0153 |
| 5 | 1.1189 | 10.82 | 214.290 | 3.548 | 2.000 | 0.0176 |

Pattern 3. VASP's last line for each group, forward and then reversed:

```
   1 F= -.14350724E+04 E0= -.14349575E+04  d E =-.229662E+00
   1 F= -.14350700E+04 E0= -.14349551E+04  d E =-.229749E+00
   1 F= -.14350697E+04 E0= -.14349548E+04  d E =-.229728E+00
   1 F= -.14350694E+04 E0= -.14349545E+04  d E =-.229697E+00
   1 F= -.14350681E+04 E0= -.14349533E+04  d E =-.229576E+00
   1 F= -.14350714E+04 E0= -.14349564E+04  d E =-.229855E+00
   1 F= -.14350662E+04 E0= -.14349515E+04  d E =-.229401E+00
   1 F= -.14350673E+04 E0= -.14349523E+04  d E =-.230103E+00
   1 F= -.14350619E+04 E0= -.14349468E+04  d E =-.230117E+00
   1 F= -.14350692E+04 E0= -.14349546E+04  d E =-.229245E+00
```

| Group | A² (meV) | DFT's work (meV) | S (meV²/eV²) | D (meV²) | Mean square (meV²) | Its λ |
| --- | --- | --- | --- | --- | --- | --- |
| 1 | 0.0389 | 0.69 | 19.404 | 0.199 | 0.181 | 0.0204 |
| 2 | 0.4404 | 3.67 | 42.534 | 0.232 | 0.397 | 0.0052 |
| 3 | 0.2717 | 4.23 | 48.447 | 0.302 | 0.452 | 0.0117 |
| 4 | 1.0694 | 9.60 | 157.819 | 0.869 | 1.473 | 0.0162 |
| 5 | 0.9196 | 11.36 | 277.718 | 5.987 | 2.592 | 0.0277 |

Here N = 1 × 10.7340 = 10.7340 per eV, which is kept at every width. Averaged over the patterns:

| Group | r | Frequency times √r (THz) | λ at 0.05 eV | λ at 0.1 eV | λ at 0.15 eV | λ at 0.2 eV | λ at 0.3 eV |
| --- | --- | --- | --- | --- | --- | --- | --- |
| 1 | 2.452 | 0.51 | 0.0213 | 0.0246 | 0.0234 | 0.0216 | 0.0208 |
| 2 | 1.849 | 0.71 | 0.0081 | 0.0076 | 0.0082 | 0.0089 | 0.0102 |
| 3 | 1.528 | 0.88 | 0.0130 | 0.0121 | 0.0145 | 0.0176 | 0.0213 |
| 4 | 0.916 | 0.93 | 0.0086 | 0.0111 | 0.0139 | 0.0166 | 0.0202 |
| 5 | 1.091 | 1.45 | 0.0132 | 0.0192 | 0.0215 | 0.0221 | 0.0219 |
| Sum |  |  | 0.0642 | 0.0747 | 0.0815 | 0.0867 | 0.0945 |

### The coupling and the temperature

| Gaussians' width (eV) | States per eV and atom at the Fermi level | λ in 24 atoms, at a fixed density of states |
| --- | --- | --- |
| 0.05 | 0.8945 | 0.064 |
| 0.1 | 0.8980 | 0.075 |
| 0.15 | 0.9117 | 0.081 |
| 0.2 | 0.9175 | 0.087 |
| 0.3 | 0.9109 | 0.094 |

The main supercell's patterns give 0.073, 0.090 and 0.081 at 0.15 eV, and their mean is λ = 0.081. Each group's standard deviation over the patterns, as a share of its mean, is 0.11, 0.32, 0.47, 0.23 and 0.25. Times its part of λ and over √3, these give 0.0015, 0.0015, 0.0039, 0.0018 and 0.0031, which in quadrature are the sampling error. The other errors are the average's largest change over the widths at which its mesh keeps half its density of states, and the density of states' error, given above:

| Sampling | Difference from the smaller cell, its sampling included | Gaussians' width in the average | In the density of states | In quadrature |
| --- | --- | --- | --- | --- |
| 0.006 | not tested | 0.017 | 0.009 | 0.020 |

At 47.99 K for each THz the groups' frequencies are 25, 34, 42, 45 and 70 K. Weighted by their parts of λ, their logarithmic mean is ω_log = 41 K and their root mean square is ω₂ = 47 K.

Allen and Dynes's formula is Tc = f₁ f₂ (ω_log/1.2) exp[−1.04 (1 + λ)/(λ − μ* (1 + 0.62 λ))], with f₁ = [1 + (λ/(2.46 (1 + 3.8 μ*)))^(3/2)]^(1/3) and f₂ = 1 + (ω₂/ω_log − 1) λ²/(λ² + (1.82 (1 + 6.3 μ*) ω₂/ω_log)²). It is zero where the denominator isn't positive. For μ* = 0.1 the denominator is −0.024, f₁ = 1.001 and f₂ = 1.000. In K, at λ and at the two ends of its bar:

| Coulomb repulsion μ*, a setting | At λ = 0.08 | At λ = 0.06 | At λ = 0.10 |
| --- | --- | --- | --- |
| 0 | under 0.01 | under 0.01 | under 0.01 |
| 0.1 | under 0.01 | under 0.01 | under 0.01 |
| 0.13 | under 0.01 | under 0.01 | under 0.01 |
| 0.16 | under 0.01 | under 0.01 | under 0.01 |

The electrons' heat capacity is γT, with γ = (π²k²/3) × 0.8945 per eV and atom × (1 + λ) = 2.280 mJ/K² for a mole of atoms.

The density's relative error, 0.106, moves both factors, and λ's other errors come to 0.018, so γ's bar is 2.108 × √(0.018² + [0.106 × (1 + 2λ)]²) = 0.263 mJ/K².

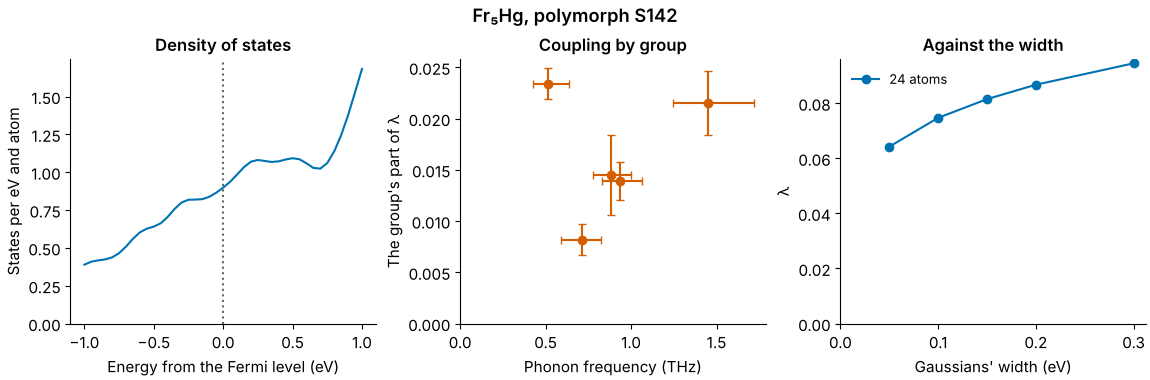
The density of states of both spins, with Gaussians of 0.1 eV (left). Each group of phonons' part of the coupling λ in the main supercell, with its range of frequencies and its sampling error (middle). The whole of λ against the width of the Gaussians that stand for the Fermi surface, at a fixed density of states (right).

### Limits

On this mesh pairs of different states have all the weight, so the states' own shifts add nothing to λ, which no bar covers.

The supercell is the primitive cell, so only the phonons at Γ are sampled, and no acoustic ones. No bar covers that, and it may be the largest error.

The Coulomb repulsion μ* wasn't calculated, so the temperature is given for several settings, and always with the same mean phonon.

Every mode takes its group's mean correction to the stiffness, though the coupling itself softens the modes that couple most. Using the mean therefore tends to underestimate λ, which no bar covers.

The theory is isotropic and harmonic. Spin polarisation, spin fluctuations and spin–orbit coupling are left out, and no bar covers those or the functional's error.

Relaxed in PET-MAD the atoms moved by up to 0.74 Å, so its curvatures were taken at DFT's positions.

Modes that are imaginary or under 0.25 THz in PET-MAD, which need not be so in DFT, are left out: 26 of the supercell's 69.

### Wall time and hardware

Phonons by finite displacements in PET-MAD, supercells of 24 atoms: 36 s of wall time on 16 virtual x86-64 CPUs (AMD EPYC), loading included

## Molecular dynamics of Fr5Hg, polymorph S142

Classical molecular dynamics in the open learned potential PET-MAD (pet-mad-s v1.6.0), which learned r²SCAN, by velocity Verlet with stochastic rescaling of the velocities and of the cell, which sample the constant-temperature, constant-pressure ensemble. It asks whether the structure survives heat, where it melts, and how its atoms move. The nuclei are classical, which overstates the heat capacity and the expansion of light or stiffly bound atoms near room temperature, and understates their motion. The potential has no explicit electrons. The runs last tens of picoseconds in small boxes, so surviving them shows that nothing happens quickly, and says nothing of slow decomposition. PET-MAD has no spin–orbit coupling, and no bar covers that. The atomic mass is taken as 223 for Fr, and the heat and damage of radioactive decay are left out.

### The box

Relaxed again in the learned potential PET-MAD, the cell has 24 atoms, with a = 5.414, b = 9.581 and c = 49.044 Å, α = 90.7°, β = 91.8° and γ = 90.1°. Its volume is 105.937 Å³ per atom, 12.9% more than in r²SCAN+rVV10. This is the smallest cell with its shortest edges, and all directions below refer to it.

| Atom | Element | x | y | z |
| --- | --- | --- | --- | --- |
| 1 | Hg | 0.3227 | 0.1795 | 0.2542 |
| 2 | Hg | 0.8228 | 0.6795 | 0.2542 |
| 3 | Hg | 0.8220 | 0.3451 | 0.2542 |
| 4 | Hg | 0.3220 | 0.8451 | 0.2542 |
| 5 | Fr | 0.0371 | 0.0897 | 0.0093 |
| 6 | Fr | 0.5360 | 0.5895 | 0.0093 |
| 7 | Fr | 0.6243 | 0.2906 | 0.9073 |
| 8 | Fr | 0.1223 | 0.7908 | 0.9074 |
| 9 | Fr | 0.4885 | 0.5815 | 0.8055 |
| 10 | Fr | 0.9905 | 0.0813 | 0.8054 |
| 11 | Fr | 0.3453 | 0.8684 | 0.7038 |
| 12 | Fr | 0.8441 | 0.3685 | 0.7038 |
| 13 | Fr | 0.1994 | 0.1548 | 0.6013 |
| 14 | Fr | 0.6996 | 0.6548 | 0.6012 |
| 15 | Fr | 0.2779 | 0.4919 | 0.4953 |
| 16 | Fr | 0.7792 | 0.9919 | 0.4953 |
| 17 | Fr | 0.8592 | 0.6896 | 0.3935 |
| 18 | Fr | 0.3606 | 0.1897 | 0.3935 |
| 19 | Fr | 0.8325 | 0.0145 | 0.3007 |
| 20 | Fr | 0.3322 | 0.5144 | 0.3007 |
| 21 | Fr | 0.3059 | 0.5094 | 0.2069 |
| 22 | Fr | 0.8058 | 0.0094 | 0.2069 |
| 23 | Fr | 0.1788 | 0.8012 | 0.1109 |
| 24 | Fr | 0.6793 | 0.3012 | 0.1109 |

It was repeated 3×2×1 times, which gives 144 atoms and a box 16.2 Å wide at its narrowest. The time step was 3 fs, set by the lightest atom.

### Heating until it flows

Three independent runs began at 100 K and were heated at 20 K/ps at zero pressure, with the cell free to change size and shape. The first run's table has every element. Each row is a mean over 2 ps. An element's order is the projection of its 20 strongest Bragg amplitudes on those of the crystal at rest, Re Σ F(hkl) F₀(hkl)* / Σ |F₀(hkl)|². Vibration lowers it gently, and melting takes it to 0. Its move is the mean squared shift, in Å², of its atoms' mean positions since two rows before. The order counts as lost from where its mean over the atoms stays under 0.25, which sliding layers or turning groups can bring about too. The box flows from where every element's move stays over 1.5 Å².

| T (K) | Enthalpy (meV/atom) | V (Å³/atom) | Hg order | Fr order | Mean order | Hg move | Fr move |
| --- | --- | --- | --- | --- | --- | --- | --- |
| 120 | 0.0 | 106.920 | 0.96 | 0.67 | 0.72 | 0.00 | 0.00 |
| 160 | 9.3 | 107.926 | 0.94 | 0.54 | 0.61 | 0.03 | 0.45 |
| 199 | 19.3 | 108.367 | 0.96 | 0.50 | 0.57 | 0.01 | 1.51 |
| 239 | 32.7 | 107.804 | 0.96 | 0.37 | 0.47 | 0.03 | 1.08 |
| 279 | 50.3 | 108.777 | 0.94 | 0.31 | 0.41 | 0.04 | 0.94 |
| 319 | 56.4 | 109.403 | 0.94 | 0.34 | 0.44 | 0.05 | 0.81 |
| 358 | 68.2 | 110.804 | 0.92 | 0.30 | 0.40 | 0.06 | 1.44 |
| 398 | 83.2 | 112.776 | 0.89 | 0.23 | 0.34 | 0.09 | 1.92 |
| 438 | 99.2 | 114.415 | 0.84 | 0.24 | 0.34 | 0.22 | 2.49 |
| 478 | 108.9 | 115.780 | 0.79 | 0.22 | 0.31 | 0.60 | 2.90 |
| 518 | 132.7 | 117.466 | 0.70 | 0.15 | 0.24 | 0.86 | 4.57 |
| 557 | 142.8 | 118.683 | 0.69 | 0.15 | 0.24 | 1.46 | 6.66 |
| 597 | 156.0 | 119.639 | 0.63 | 0.08 | 0.17 | 2.70 | 8.75 |
| 637 | 169.8 | 119.900 | 0.48 | 0.04 | 0.11 | 5.64 | 10.91 |
| 677 | 186.5 | 121.318 | 0.34 | 0.00 | 0.05 | 8.60 | 11.74 |
| 716 | 195.7 | 120.341 | 0.30 | 0.01 | 0.06 | 12.62 | 12.67 |
| 756 | 202.8 | 121.445 | 0.22 | 0.02 | 0.05 | 11.19 | 14.59 |
| 796 | 221.6 | 123.572 | 0.25 | 0.02 | 0.06 | 11.66 | 15.66 |
| 836 | 226.5 | 128.932 | 0.21 | 0.00 | 0.03 | 10.80 | 19.31 |
| 876 | 252.9 | 132.009 | 0.14 | 0.01 | 0.03 | 14.70 | 22.15 |
| 915 | 260.9 | 135.042 | 0.19 | -0.01 | 0.02 | 17.69 | 23.64 |
| 955 | 256.3 | 138.260 | 0.14 | 0.00 | 0.02 | 25.56 | 25.27 |
| 995 | 273.7 | 140.887 | 0.14 | -0.02 | 0.01 | 27.49 | 25.64 |

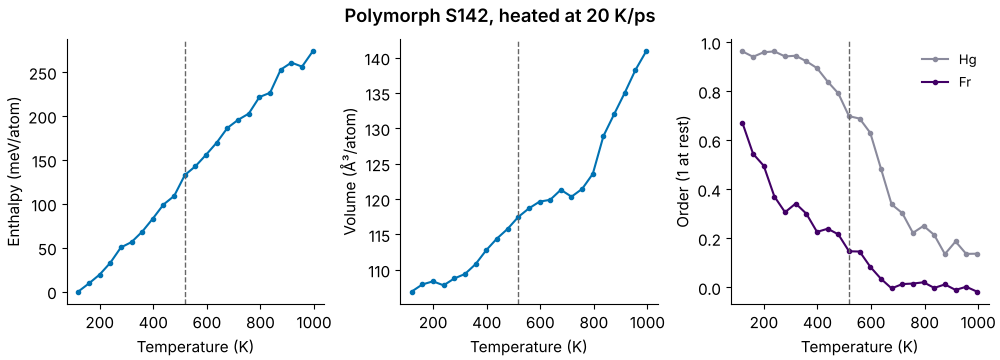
The enthalpy (from the first point), volume and each element's order as polymorph S142 is heated at 20 K/ps in the learned potential PET-MAD. The dashed line, at 518 K, is where the order's mean over the atoms falls under 0.25 for good.

Heated at 20 K/ps, the crystal lost its order at about 518 K, and all its atoms flowed from about 597 K. A perfect crystal with no surface superheats at this rate, so it would melt below where it flowed.

Another run, with the order's mean over the atoms, and the least move among the elements:

| T (K) | Enthalpy (meV/atom) | V (Å³/atom) | Mean order | Move |
| --- | --- | --- | --- | --- |
| 120 | 0.0 | 107.040 | 0.75 | 0.00 |
| 160 | 10.0 | 108.193 | 0.71 | 0.02 |
| 199 | 18.4 | 108.039 | 0.70 | 0.01 |
| 239 | 32.7 | 108.548 | 0.56 | 0.05 |
| 279 | 46.3 | 110.231 | 0.45 | 0.28 |
| 319 | 56.2 | 109.985 | 0.40 | 0.14 |
| 358 | 72.4 | 110.138 | 0.39 | 0.08 |
| 398 | 85.3 | 111.648 | 0.41 | 0.10 |
| 438 | 94.0 | 113.866 | 0.37 | 0.07 |
| 478 | 107.8 | 115.366 | 0.27 | 0.12 |
| 518 | 125.2 | 115.417 | 0.22 | 0.31 |
| 557 | 141.7 | 116.222 | 0.18 | 1.14 |
| 597 | 143.3 | 115.628 | 0.09 | 1.77 |
| 637 | 164.8 | 116.615 | 0.06 | 2.82 |
| 677 | 178.1 | 117.717 | 0.05 | 5.16 |
| 716 | 189.0 | 118.131 | 0.03 | 8.60 |
| 756 | 194.0 | 120.311 | 0.04 | 9.51 |
| 796 | 211.0 | 123.395 | 0.05 | 9.13 |
| 836 | 232.0 | 125.533 | 0.06 | 13.43 |
| 876 | 251.7 | 127.209 | 0.04 | 12.50 |
| 915 | 253.3 | 127.906 | 0.02 | 12.46 |

Another run, with the order's mean over the atoms, and the least move among the elements:

| T (K) | Enthalpy (meV/atom) | V (Å³/atom) | Mean order | Move |
| --- | --- | --- | --- | --- |
| 120 | 0.0 | 107.004 | 0.68 | 0.00 |
| 160 | 11.9 | 107.942 | 0.62 | 0.04 |
| 199 | 19.0 | 107.270 | 0.65 | 0.03 |
| 239 | 34.4 | 106.799 | 0.63 | 0.07 |
| 279 | 45.0 | 107.139 | 0.50 | 0.04 |
| 319 | 56.6 | 108.726 | 0.39 | 0.08 |
| 358 | 64.9 | 109.295 | 0.35 | 0.21 |
| 398 | 74.9 | 110.111 | 0.32 | 0.27 |
| 438 | 95.2 | 111.452 | 0.20 | 0.26 |
| 478 | 115.2 | 112.744 | 0.22 | 0.16 |
| 518 | 121.6 | 115.848 | 0.25 | 0.31 |
| 557 | 139.8 | 117.189 | 0.21 | 0.35 |
| 597 | 156.1 | 118.761 | 0.21 | 0.55 |
| 637 | 163.7 | 119.675 | 0.16 | 2.36 |
| 677 | 179.3 | 121.342 | 0.10 | 4.59 |
| 716 | 192.0 | 122.670 | 0.05 | 5.82 |
| 756 | 205.6 | 123.439 | 0.04 | 9.55 |
| 796 | 219.1 | 126.075 | 0.04 | 15.26 |
| 836 | 225.2 | 127.747 | 0.06 | 10.15 |
| 876 | 231.8 | 129.992 | 0.08 | 15.82 |
| 915 | 260.9 | 128.752 | 0.07 | 13.91 |
| 955 | 254.7 | 129.225 | 0.06 | 17.98 |
| 995 | 268.1 | 130.602 | 0.02 | 22.16 |
| 1035 | 291.7 | 131.750 | 0.02 | 17.59 |
| 1074 | 284.7 | 131.078 | 0.01 | 19.44 |
| 1114 | 281.6 | 131.718 | 0.02 | 13.92 |
| 1154 | 309.4 | 132.830 | 0.02 | 13.09 |

Read in the same way, the runs give:

| Run | Order lost (K) | Flows (K) |
| --- | --- | --- |
| 1 | 518 | 597 |
| 2 | 518 | 597 |
| 3 | 557 | 637 |

Over 3 independent heating runs the order was lost at 531 ± 20 K. That error is the runs' scatter, and leaves out the potential's own. It is the standard error of the mean, or half the step between rows if that is larger.

The crystal was to be compared with its melt at 600 K, but by itself it had lost most of its order at 300 K, so those runs are set aside. So there is no melting point, and the heating gives only an upper bound on where this structure survives.

### Runs at fixed temperatures

Independent runs began from the crystal at rest. Each settled for 5 ps and was measured for 10 ps at zero pressure, and then ran for 10 ps in its mean cell with a weak thermostat, so that the vibrations are undisturbed. The temperatures were chosen from the runs above. The enthalpy is measured from the crystal at rest, and errors are from five blocks, taken 1.5 times since blocks so short are correlated.

| T set (K) | T found (K) | Enthalpy (meV/atom) | V (Å³/atom) | a (Å) | b (Å) | c (Å) | α (°) | β (°) | γ (°) |
| --- | --- | --- | --- | --- | --- | --- | --- | --- | --- |
| 300 | 289 | 82.6 ± 1.5 | 110.674 ± 1.083 | 5.467 ± 0.017 | 9.542 ± 0.029 | 50.969 ± 0.448 | 89.86 ± 0.14 | 92.24 ± 0.19 | 91.08 ± 0.24 |
| 400 | 403 | 121.1 ± 2.6 | 114.820 ± 1.122 | 5.524 ± 0.010 | 9.718 ± 0.008 | 51.406 ± 0.547 | 92.77 ± 0.22 | 90.65 ± 0.25 | 90.67 ± 0.19 |
| 475 | 463 | 141.7 ± 5.8 | 115.437 ± 1.589 | 5.543 ± 0.025 | 9.827 ± 0.008 | 50.900 ± 0.526 | 91.04 ± 0.42 | 91.63 ± 0.28 | 88.97 ± 0.17 |
| 550 | 542 | 165.1 ± 3.2 | 116.361 ± 2.210 | 5.532 ± 0.037 | 9.878 ± 0.062 | 51.174 ± 0.298 | 88.68 ± 0.31 | 92.10 ± 0.30 | 91.97 ± 0.13 |
| 650 | 643 | 198.4 ± 3.2 | 119.453 ± 1.655 | 5.596 ± 0.038 | 9.867 ± 0.037 | 51.971 ± 0.201 | 92.00 ± 0.07 | 91.48 ± 0.26 | 90.90 ± 0.36 |

A run that is still changing shows a drift. These are successive tenths of each measured stretch, as the enthalpy in meV per atom and V in Å³ per atom.

| Tenth | 300 K | 400 K | 475 K | 550 K | 650 K |
| --- | --- | --- | --- | --- | --- |
| 1 | 80.8, 108.477 | 116.7, 112.758 | 131.0, 113.418 | 165.9, 112.690 | 199.8, 115.087 |
| 2 | 81.9, 108.313 | 116.8, 112.934 | 133.4, 112.869 | 162.7, 113.197 | 194.5, 117.038 |
| 3 | 81.7, 109.603 | 120.9, 113.146 | 135.6, 113.051 | 167.0, 114.097 | 196.6, 117.271 |
| 4 | 77.6, 110.662 | 118.3, 113.334 | 135.0, 113.412 | 167.9, 114.916 | 193.2, 118.840 |
| 5 | 79.0, 110.234 | 123.4, 114.196 | 141.3, 114.306 | 162.6, 114.957 | 195.3, 120.401 |
| 6 | 85.8, 110.563 | 120.6, 116.015 | 141.4, 115.333 | 157.8, 114.542 | 190.8, 120.933 |
| 7 | 85.0, 110.884 | 117.2, 116.427 | 139.8, 116.978 | 153.6, 116.986 | 202.5, 119.579 |
| 8 | 84.5, 112.187 | 120.6, 116.175 | 148.9, 118.392 | 167.5, 119.075 | 200.0, 119.835 |
| 9 | 84.4, 112.667 | 129.7, 116.233 | 152.4, 118.580 | 170.1, 120.608 | 204.6, 120.983 |
| 10 | 84.5, 112.482 | 125.4, 116.510 | 154.8, 117.400 | 171.0, 121.102 | 202.5, 123.304 |

### Whether it survives

The last frame of each run was relaxed at 0 K, cell and all. A crystal that only vibrated returns to its starting energy, one that gathered defects ends above it, and an end below it is a lower structure or distortion that this box can hold. The framework counts as standing if the order's mean over the atoms is over 0.2 and some element's is over 0.3.

| T (K) | Hg order | Fr order | Mean order | Relaxed energy (meV/atom) | Relaxed V (Å³/atom) | Atoms off their sites |
| --- | --- | --- | --- | --- | --- | --- |
| 300 | 0.73 | -0.04 | 0.09 | 6.1 | 110.339 | 24 Hg, 120 Fr |
| 400 | 0.74 | 0.02 | 0.14 | 8.3 | 110.479 | 24 Hg, 116 Fr |
| 475 | 0.67 | -0.03 | 0.09 | 12.5 | 111.490 | 24 Hg, 119 Fr |
| 550 | 0.33 | 0.03 | 0.08 | 36.0 | 114.979 | 23 Hg, 118 Fr |
| 650 | 0.17 | 0.01 | 0.04 | 51.0 | 117.131 | 21 Hg, 117 Fr |

It lost most or all of its order at 300, 400, 475, 550 and 650 K, whether by melting, by groups that turn or slide, or by a change of structure. That from 650 K ended 51.0 meV per atom above the starting structure, with 138 atoms more than 0.7 Å from any starting site of their element, and 300, 400, 475 and 550 K gave a higher state too.

Lost order needn't be melting: an element whose atoms stay, or that keeps a reflection well above chance (2/√atoms), is still ordered, as when groups turn or layers or chains slide. Its size is the Bragg amplitude per atom, at most 1, over three frames from the last fifth of the run, and only reflections over chance or 0.5 at rest are searched.

| T (K) | element | atoms | beyond 2 Å | beyond 6 Å | its strongest reflection | at rest | at the end | chance can give |
| --- | --- | --- | --- | --- | --- | --- | --- | --- |
| 300 | Hg | 24 | 4 | 0 | 0 0 1 | 1.00 | 1.00 | 0.41 |
| 300 | Fr | 120 | 76 | 6 | 0 0 11 | 0.22 | 0.57 | 0.18 |
| 400 | Hg | 24 | 0 | 0 | 0 0 1 | 1.00 | 1.00 | 0.41 |
| 400 | Fr | 120 | 83 | 22 | 0 0 11 | 0.22 | 0.51 | 0.18 |
| 475 | Hg | 24 | 24 | 0 | 0 0 1 | 1.00 | 1.00 | 0.41 |
| 475 | Fr | 120 | 114 | 37 | 0 0 11 | 0.22 | 0.38 | 0.18 |
| 550 | Hg | 24 | 16 | 2 | 0 0 1 | 1.00 | 0.98 | 0.41 |
| 550 | Fr | 120 | 109 | 60 | 1 1 5 | 0.32 | 0.18 | 0.18 |
| 650 | Hg | 24 | 22 | 12 | 0 0 1 | 1.00 | 0.92 | 0.41 |
| 650 | Fr | 120 | 116 | 78 | 0 6 10 | 0.39 | 0.19 | 0.18 |

### Thermal motion

The atoms' paths were followed over the last 20 ps of each run.

The mean squared displacement of Hg, in Å²:

| Time (ps) | 300 K | 400 K | 475 K | 550 K | 650 K |
| --- | --- | --- | --- | --- | --- |
| 0.05 | 0.012 | 0.016 | 0.017 | 0.019 | 0.025 |
| 0.10 | 0.045 | 0.060 | 0.062 | 0.070 | 0.090 |
| 0.15 | 0.094 | 0.123 | 0.129 | 0.144 | 0.186 |
| 0.20 | 0.152 | 0.201 | 0.211 | 0.234 | 0.302 |
| 0.31 | 0.275 | 0.368 | 0.390 | 0.435 | 0.568 |
| 0.51 | 0.451 | 0.629 | 0.683 | 0.804 | 1.113 |
| 0.82 | 0.517 | 0.746 | 0.871 | 1.211 | 1.866 |
| 1.27 | 0.630 | 0.739 | 0.949 | 1.665 | 2.879 |
| 1.99 | 0.767 | 0.777 | 1.097 | 2.242 | 4.373 |
| 3.01 | 1.066 | 0.790 | 1.457 | 2.924 | 6.820 |
| 3.98 | 1.223 | 0.910 | 1.901 | 3.488 | 9.135 |
| 5.00 | 1.311 | 1.015 | 2.293 | 4.089 | 11.677 |
| 6.02 | 1.475 | 1.118 | 2.905 | 4.579 | 14.102 |
| 6.99 | 1.721 | 1.141 | 3.445 | 5.218 | 16.509 |
| 8.01 | 1.923 | 1.170 | 4.121 | 5.847 | 19.200 |

The mean squared displacement of Fr, in Å²:

| Time (ps) | 300 K | 400 K | 475 K | 550 K | 650 K |
| --- | --- | --- | --- | --- | --- |
| 0.05 | 0.011 | 0.015 | 0.017 | 0.020 | 0.026 |
| 0.10 | 0.041 | 0.054 | 0.064 | 0.072 | 0.094 |
| 0.15 | 0.088 | 0.115 | 0.139 | 0.154 | 0.201 |
| 0.20 | 0.149 | 0.195 | 0.237 | 0.263 | 0.340 |
| 0.31 | 0.304 | 0.401 | 0.486 | 0.545 | 0.697 |
| 0.51 | 0.672 | 0.898 | 1.093 | 1.251 | 1.590 |
| 0.82 | 1.165 | 1.587 | 1.948 | 2.316 | 2.983 |
| 1.27 | 1.600 | 2.283 | 2.839 | 3.617 | 4.794 |
| 1.99 | 2.043 | 3.160 | 4.030 | 5.585 | 7.478 |
| 3.01 | 2.603 | 4.164 | 5.736 | 8.462 | 11.350 |
| 3.98 | 3.290 | 5.209 | 7.464 | 11.054 | 15.087 |
| 5.00 | 4.096 | 6.194 | 9.325 | 13.717 | 19.149 |
| 6.02 | 4.825 | 7.193 | 11.340 | 16.399 | 23.284 |
| 6.99 | 5.624 | 8.204 | 13.101 | 18.896 | 27.056 |
| 8.01 | 6.538 | 9.122 | 15.068 | 21.543 | 31.326 |

U is the variance of an atom's position along one direction, for the atoms that kept to one site, with their mean position over each picosecond within 1 Å of it, and B = 8π²U is the thermal factor that diffraction would measure. Their errors are from the scatter among copies of one site, and from how far the run was off its temperature, and are doubled, since the copies don't move independently. The counts and the furthest move compare an atom's mean position in the last picosecond with that in the first, so they leave out vibration and fast turning. D is a sixth of the slope of the mean squared displacement, between a tenth and four tenths of the run. It is resolved if it's over three times its error, from resampling the atoms, and ten atoms went beyond 2 Å, or if it's over twice its error and five went beyond 6 Å. The element then diffuses if two went beyond 6 Å, and otherwise D is an upper limit. Short of that, it changes place if any atom went beyond 2 Å, and strays if over a quarter of its atoms didn't keep to one site. Otherwise it vibrates, off its site if half its atoms ended over 0.5 Å from any. The box counts as shifted if a fifth of every element went beyond 2 Å, or lay off its sites once relaxed (half, if that changed the energy by over 1.5 meV per atom). U and B are then upper limits, and only an element that went half as far again as any other gets a D. A run that lost its order gets no D, which would not be this crystal's.

| T (K) | Element | Atoms | Kept one site | Median from a site (Å) | U (Å²) | B (Å²) | Over 2 Å | Over 6 Å | Furthest (Å) | D (cm²/s) | Verdict |
| --- | --- | --- | --- | --- | --- | --- | --- | --- | --- | --- | --- |
| 300 | Hg | 24 | 0 | 1.61 | none | none | 4 | 0 | 2.2 | not given | order lost |
| 300 | Fr | 120 | 0 | 2.30 | none | none | 76 | 6 | 8.2 | not given | order lost |
| 400 | Hg | 24 | 0 | 1.44 | none | none | 0 | 0 | 1.9 | not given | order lost |
| 400 | Fr | 120 | 0 | 2.13 | none | none | 83 | 22 | 10.2 | not given | order lost |
| 475 | Hg | 24 | 0 | 1.56 | none | none | 24 | 0 | 3.6 | not given | order lost |
| 475 | Fr | 120 | 0 | 2.45 | none | none | 114 | 37 | 15.4 | not given | order lost |
| 550 | Hg | 24 | 2 | 1.68 | none | none | 16 | 2 | 6.6 | not given | order lost |
| 550 | Fr | 120 | 0 | 2.34 | none | none | 109 | 60 | 17.2 | not given | order lost |
| 650 | Hg | 24 | 0 | 2.55 | none | none | 22 | 12 | 12.0 | not given | order lost |
| 650 | Fr | 120 | 0 | 2.51 | none | none | 116 | 78 | 20.1 | not given | order lost |

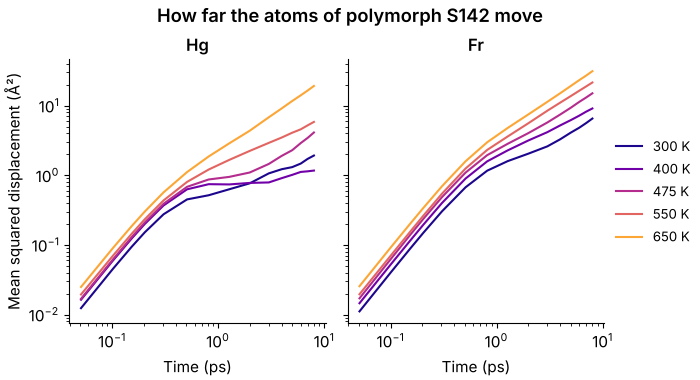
Each element's mean squared displacement against time in polymorph S142, with no defects put in. A level line is bounded motion, such as vibration or a group's turning, and one that keeps rising is hopping, diffusion or the sliding of layers or chains, or, in a run that lost its order, flow.

### Radial distributions

g(r) is the density of one element's atoms at a distance r from another's, over their mean density. It was gathered in the mean cell in steps of 0.05 Å, and is printed in steps of 0.1 Å from the first that isn't empty.

At 300 K:

| r (Å) | Hg–Hg | Hg–Fr | Fr–Fr |
| --- | --- | --- | --- |
| 2.65 | 0.25 | 0 | 0 |
| 2.75 | 5.52 | 0 | 0 |
| 2.85 | 14.93 | 0 | 0 |
| 2.95 | 26.90 | 0 | 0 |
| 3.05 | 28.56 | 0 | 0 |
| 3.15 | 23.59 | 0 | 0 |
| 3.25 | 21.15 | 0.08 | 0 |
| 3.35 | 15.40 | 0.17 | 0 |
| 3.45 | 7.83 | 0.53 | 0 |
| 3.55 | 5.29 | 1.91 | 0 |
| 3.65 | 2.92 | 3.45 | 0 |
| 3.75 | 2.53 | 5.18 | 0 |
| 3.85 | 1.42 | 5.71 | 0 |
| 3.95 | 0.57 | 6.45 | 0 |
| 4.05 | 0.86 | 5.47 | 0 |
| 4.15 | 0.10 | 4.23 | 0.01 |
| 4.25 | 0.30 | 2.89 | 0.06 |
| 4.35 | 0.19 | 1.66 | 0.09 |
| 4.45 | 0.18 | 1.07 | 0.21 |
| 4.55 | 0.17 | 0.59 | 0.40 |
| 4.65 | 0.57 | 0.46 | 0.60 |
| 4.75 | 0.24 | 0.13 | 0.84 |
| 4.85 | 1.87 | 0.08 | 1.18 |
| 4.95 | 3.88 | 0.08 | 1.41 |
| 5.05 | 4.07 | 0.03 | 1.77 |
| 5.15 | 7.57 | 0.01 | 2.19 |
| 5.25 | 11.63 | 0 | 2.28 |
| 5.35 | 13.90 | 0.01 | 2.54 |
| 5.45 | 14.53 | 0.01 | 2.52 |
| 5.55 | 13.09 | 0 | 2.67 |
| 5.65 | 11.93 | 0.01 | 2.41 |
| 5.75 | 8.59 | 0.01 | 2.44 |
| 5.85 | 7.31 | 0.05 | 2.33 |
| 5.95 | 6.52 | 0.06 | 2.14 |

At 400 K:

| r (Å) | Hg–Hg | Hg–Fr | Fr–Fr |
| --- | --- | --- | --- |
| 2.65 | 0.77 | 0 | 0 |
| 2.75 | 4.32 | 0 | 0 |
| 2.85 | 18.35 | 0 | 0 |
| 2.95 | 22.61 | 0 | 0 |
| 3.05 | 23.21 | 0 | 0 |
| 3.15 | 24.83 | 0 | 0 |
| 3.25 | 19.53 | 0.07 | 0 |
| 3.35 | 12.20 | 0.23 | 0 |
| 3.45 | 8.26 | 0.80 | 0 |
| 3.55 | 8.23 | 2.20 | 0 |
| 3.65 | 3.57 | 3.59 | 0 |
| 3.75 | 4.19 | 4.44 | 0 |
| 3.85 | 3.58 | 4.93 | 0 |
| 3.95 | 0.59 | 5.47 | 0.01 |
| 4.05 | 1.79 | 4.10 | 0.01 |
| 4.15 | 1.70 | 4.00 | 0.05 |
| 4.25 | 0.51 | 2.98 | 0.10 |
| 4.35 | 0.59 | 2.18 | 0.24 |
| 4.45 | 0.74 | 1.68 | 0.29 |
| 4.55 | 0.44 | 1.09 | 0.59 |
| 4.65 | 1.18 | 0.88 | 0.87 |
| 4.75 | 2.35 | 0.64 | 1.06 |
| 4.85 | 1.71 | 0.37 | 1.30 |
| 4.95 | 3.20 | 0.32 | 1.60 |
| 5.05 | 6.66 | 0.18 | 1.71 |
| 5.15 | 4.88 | 0.09 | 1.83 |
| 5.25 | 7.49 | 0.06 | 2.02 |
| 5.35 | 11.12 | 0.04 | 2.12 |
| 5.45 | 11.45 | 0.05 | 2.34 |
| 5.55 | 11.52 | 0.07 | 2.17 |
| 5.65 | 10.54 | 0.04 | 2.20 |
| 5.75 | 8.13 | 0.07 | 2.21 |
| 5.85 | 9.62 | 0.10 | 2.13 |
| 5.95 | 8.00 | 0.17 | 1.91 |

At 475 K:

| r (Å) | Hg–Hg | Hg–Fr | Fr–Fr |
| --- | --- | --- | --- |
| 2.65 | 0.26 | 0 | 0 |
| 2.75 | 4.83 | 0 | 0 |
| 2.85 | 16.66 | 0 | 0 |
| 2.95 | 23.44 | 0 | 0 |
| 3.05 | 23.70 | 0 | 0 |
| 3.15 | 21.14 | 0.02 | 0 |
| 3.25 | 17.61 | 0.02 | 0 |
| 3.35 | 12.48 | 0.33 | 0 |
| 3.45 | 8.83 | 1.03 | 0 |
| 3.55 | 7.00 | 2.29 | 0 |
| 3.65 | 6.51 | 3.01 | 0 |
| 3.75 | 4.33 | 3.89 | 0 |
| 3.85 | 2.86 | 5.04 | 0 |
| 3.95 | 2.59 | 5.45 | 0.02 |
| 4.05 | 2.59 | 4.65 | 0.06 |
| 4.15 | 0.53 | 3.56 | 0.07 |
| 4.25 | 1.43 | 3.28 | 0.20 |
| 4.35 | 0.87 | 2.41 | 0.35 |
| 4.45 | 0.37 | 1.58 | 0.54 |
| 4.55 | 0.71 | 1.08 | 0.72 |
| 4.65 | 0.76 | 0.80 | 0.97 |
| 4.75 | 1.38 | 0.64 | 1.16 |
| 4.85 | 2.03 | 0.48 | 1.35 |
| 4.95 | 3.15 | 0.29 | 1.39 |
| 5.05 | 3.88 | 0.19 | 1.73 |
| 5.15 | 6.09 | 0.19 | 1.79 |
| 5.25 | 8.19 | 0.07 | 1.94 |
| 5.35 | 8.86 | 0.11 | 2.06 |
| 5.45 | 10.26 | 0.03 | 2.10 |
| 5.55 | 11.39 | 0.07 | 2.10 |
| 5.65 | 10.64 | 0.14 | 2.03 |
| 5.75 | 9.28 | 0.08 | 2.02 |
| 5.85 | 8.97 | 0.16 | 2.04 |
| 5.95 | 8.09 | 0.17 | 1.75 |

At 550 K:

| r (Å) | Hg–Hg | Hg–Fr | Fr–Fr |
| --- | --- | --- | --- |
| 2.65 | 0.52 | 0 | 0 |
| 2.75 | 6.35 | 0 | 0 |
| 2.85 | 18.15 | 0 | 0 |
| 2.95 | 24.93 | 0 | 0 |
| 3.05 | 21.00 | 0.02 | 0 |
| 3.15 | 18.51 | 0.07 | 0 |
| 3.25 | 14.57 | 0.28 | 0 |
| 3.35 | 12.06 | 0.69 | 0 |
| 3.45 | 11.20 | 1.73 | 0 |
| 3.55 | 8.38 | 2.36 | 0 |
| 3.65 | 6.38 | 3.13 | 0 |
| 3.75 | 5.27 | 3.78 | 0.01 |
| 3.85 | 4.50 | 3.71 | 0.02 |
| 3.95 | 3.68 | 3.44 | 0.05 |
| 4.05 | 3.17 | 3.14 | 0.14 |
| 4.15 | 3.02 | 2.72 | 0.23 |
| 4.25 | 2.05 | 2.36 | 0.33 |
| 4.35 | 3.42 | 2.02 | 0.62 |
| 4.45 | 3.17 | 1.45 | 0.68 |
| 4.55 | 3.31 | 1.13 | 0.98 |
| 4.65 | 3.78 | 0.81 | 1.10 |
| 4.75 | 3.11 | 1.03 | 1.19 |
| 4.85 | 3.77 | 0.94 | 1.52 |
| 4.95 | 4.46 | 0.76 | 1.60 |
| 5.05 | 4.44 | 0.79 | 1.64 |
| 5.15 | 4.03 | 0.61 | 1.88 |
| 5.25 | 5.30 | 0.56 | 1.74 |
| 5.35 | 5.87 | 0.42 | 1.84 |
| 5.45 | 6.18 | 0.65 | 1.70 |
| 5.55 | 5.89 | 0.58 | 1.83 |
| 5.65 | 5.92 | 0.57 | 1.92 |
| 5.75 | 6.28 | 0.55 | 1.77 |
| 5.85 | 5.41 | 0.78 | 1.66 |
| 5.95 | 5.23 | 0.63 | 1.51 |

At 650 K:

| r (Å) | Hg–Hg | Hg–Fr | Fr–Fr |
| --- | --- | --- | --- |
| 2.55 | 0.57 | 0 | 0 |
| 2.65 | 1.88 | 0 | 0 |
| 2.75 | 6.52 | 0 | 0 |
| 2.85 | 17.51 | 0 | 0 |
| 2.95 | 18.76 | 0 | 0 |
| 3.05 | 18.23 | 0.02 | 0 |
| 3.15 | 18.77 | 0.08 | 0 |
| 3.25 | 12.64 | 0.50 | 0 |
| 3.35 | 9.18 | 0.68 | 0 |
| 3.45 | 6.86 | 1.32 | 0 |
| 3.55 | 4.37 | 2.20 | 0 |
| 3.65 | 5.85 | 3.02 | 0.02 |
| 3.75 | 3.11 | 3.19 | 0.01 |
| 3.85 | 4.10 | 3.25 | 0.04 |
| 3.95 | 3.04 | 3.10 | 0.06 |
| 4.05 | 3.02 | 3.00 | 0.17 |
| 4.15 | 3.53 | 2.49 | 0.27 |
| 4.25 | 2.85 | 2.26 | 0.40 |
| 4.35 | 2.71 | 2.05 | 0.71 |
| 4.45 | 2.12 | 1.73 | 0.81 |
| 4.55 | 2.66 | 1.50 | 1.06 |
| 4.65 | 1.93 | 1.44 | 1.20 |
| 4.75 | 2.27 | 1.16 | 1.20 |
| 4.85 | 3.56 | 1.14 | 1.60 |
| 4.95 | 3.34 | 0.85 | 1.63 |
| 5.05 | 3.80 | 0.72 | 1.69 |
| 5.15 | 2.80 | 0.74 | 1.79 |
| 5.25 | 3.65 | 0.89 | 1.62 |
| 5.35 | 3.51 | 0.62 | 1.70 |
| 5.45 | 3.07 | 0.67 | 1.71 |
| 5.55 | 4.44 | 0.77 | 1.70 |
| 5.65 | 3.46 | 0.72 | 1.64 |
| 5.75 | 3.62 | 0.71 | 1.56 |
| 5.85 | 3.01 | 0.76 | 1.64 |
| 5.95 | 3.87 | 0.89 | 1.51 |

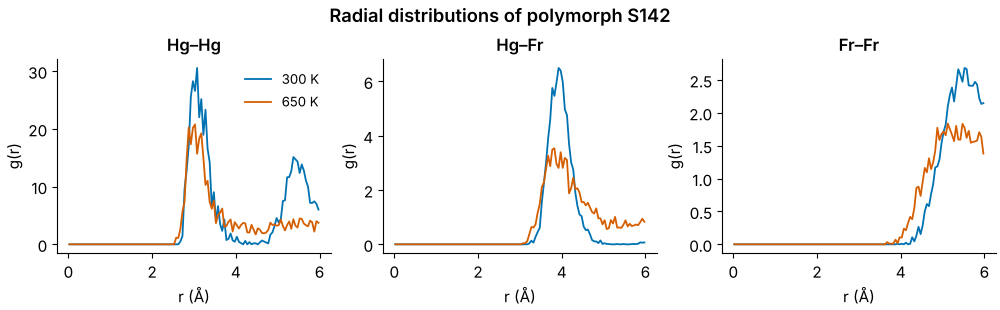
The radial distribution of each pair of elements in polymorph S142, at 300 and 650 K.

The number of neighbours is the integral of 4πr²ρ g(r) out to the minimum after the first peak, on the finer steps. A peak under 0.8 doesn't count, and a pair is left out unless g(r), smoothed, then falls to under 1 and under 0.6 of the peak within the range gathered.

| T (K) | Pair | Peak (Å) | Height | Minimum (Å) | Of the second round the first | Of the first round the second |
| --- | --- | --- | --- | --- | --- | --- |
| 300 | Hg–Hg | 3.08 | 30.6 | 4.50 | 3.01 | 3.01 |
| 400 | Hg–Hg | 3.18 | 27.2 | 4.40 | 2.99 | 2.99 |
| 475 | Hg–Hg | 2.93 | 24.1 | 4.50 | 3.01 | 3.01 |
| 300 | Hg–Fr | 3.93 | 6.5 | 5.60 | 6.00 | 1.20 |
| 400 | Hg–Fr | 3.98 | 5.5 | 5.40 | 5.98 | 1.20 |
| 475 | Hg–Fr | 3.98 | 5.7 | 5.50 | 6.00 | 1.20 |
| 550 | Hg–Fr | 3.83 | 3.9 | 5.35 | 5.72 | 1.14 |
| 650 | Hg–Fr | 3.83 | 3.5 | 5.45 | 5.88 | 1.18 |

### Vibrational spectra

Each element's spectrum is the power of the Fourier transform of its velocities, in overlapping windows of 4 ps, with the frequencies corrected for the time step. For comparison the 432 harmonic modes of the same box were found at 0 K by finite displacements, up to 2.2 THz, and none is imaginary beyond 0.3i THz. The difference between the two is from expansion and anharmonic motion.

The spectrum of Hg in 1/THz, smoothed by a Gaussian of σ = 0.15 THz, up to 2.4 THz and without the empty rows:

| THz | Harmonic | 300 K | 400 K | 475 K | 550 K | 650 K |
| --- | --- | --- | --- | --- | --- | --- |
| 0.12 | 0.058 | 0.115 | 0.190 | 0.207 | 0.446 | 0.601 |
| 0.38 | 0.192 | 0.305 | 0.443 | 0.461 | 0.543 | 0.624 |
| 0.62 | 0.433 | 0.586 | 0.737 | 0.692 | 0.587 | 0.597 |
| 0.88 | 0.927 | 0.846 | 0.810 | 0.747 | 0.545 | 0.498 |
| 1.12 | 1.308 | 0.823 | 0.631 | 0.643 | 0.465 | 0.393 |
| 1.38 | 0.824 | 0.540 | 0.422 | 0.455 | 0.374 | 0.287 |
| 1.62 | 0.189 | 0.310 | 0.273 | 0.285 | 0.278 | 0.205 |
| 1.88 | 0.047 | 0.177 | 0.168 | 0.165 | 0.190 | 0.150 |
| 2.12 | 0.005 | 0.098 | 0.102 | 0.100 | 0.121 | 0.105 |
| 2.38 | 0.000 | 0.058 | 0.056 | 0.066 | 0.075 | 0.068 |

The spectrum of Fr in 1/THz, smoothed by a Gaussian of σ = 0.15 THz, up to 2.4 THz and without the empty rows:

| THz | Harmonic | 300 K | 400 K | 475 K | 550 K | 650 K |
| --- | --- | --- | --- | --- | --- | --- |
| 0.12 | 0.256 | 0.575 | 0.754 | 0.730 | 0.857 | 0.897 |
| 0.38 | 0.764 | 0.946 | 0.941 | 0.955 | 0.934 | 0.932 |
| 0.62 | 0.861 | 1.032 | 0.909 | 0.929 | 0.823 | 0.798 |
| 0.88 | 0.648 | 0.690 | 0.586 | 0.600 | 0.518 | 0.507 |
| 1.12 | 0.407 | 0.314 | 0.257 | 0.267 | 0.237 | 0.227 |
| 1.38 | 0.335 | 0.125 | 0.102 | 0.102 | 0.096 | 0.085 |
| 1.62 | 0.277 | 0.049 | 0.043 | 0.040 | 0.041 | 0.035 |
| 1.88 | 0.272 | 0.021 | 0.019 | 0.017 | 0.019 | 0.016 |
| 2.12 | 0.134 | 0.010 | 0.010 | 0.008 | 0.009 | 0.009 |
| 2.38 | 0.015 | 0.005 | 0.005 | 0.005 | 0.005 | 0.005 |

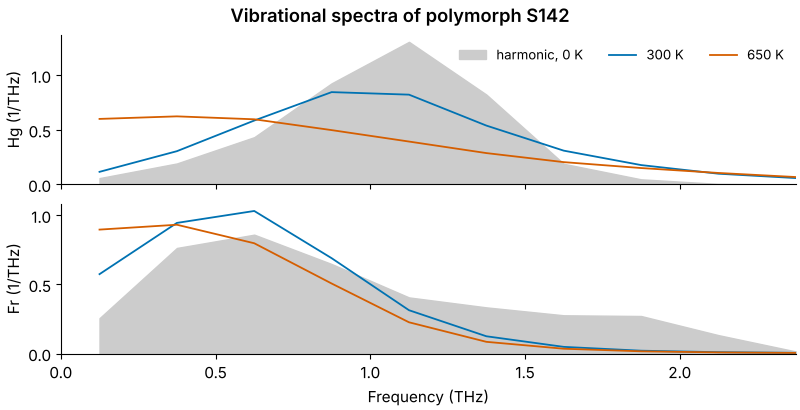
Each element's vibrational spectrum in polymorph S142, from its velocities at 300 and 650 K, over the harmonic spectrum of the same box at 0 K (grey). Each curve has an area of 1.

Each element's mean frequency is the first moment of its spectrum before smoothing, from 0.2 THz to a quarter above the highest harmonic mode. Broad tails count in it, so it can rise while the peaks fall. The table has it in THz, with the error from the scatter between parts of the run, as a root mean square over the temperatures, and its change from the harmonic one.

| Element | Harmonic | 300 K | 400 K | 475 K | 550 K | 650 K |
| --- | --- | --- | --- | --- | --- | --- |
| Hg | 1.04 | 1.09 ± 0.03 (+4.1%) | 1.01 ± 0.03 (−3.0%) | 1.02 ± 0.03 (−2.0%) | 1.01 ± 0.03 (−2.9%) | 0.93 ± 0.03 (−10.5%) |
| Fr | 0.90 | 0.65 ± 0.01 (−28.3%) | 0.62 ± 0.01 (−31.6%) | 0.62 ± 0.01 (−31.7%) | 0.60 ± 0.01 (−33.1%) | 0.59 ± 0.01 (−34.4%) |
